# Simulated properties of GdMnSbO5, polymorph S3

The nominal charges in GdMnSbO5 are Gd +3, Mn +2, Sb +5 and O -2. A structure search gave the polymorphs and their orderings their names. “The learned potential” is the interatomic potential of that search. Our DFT code, like VASP, is a plane-wave DFT code. r²SCAN+EpsX is a hybrid whose share of exact exchange is set by the crystal's calculated ε∞. These logs supplement a report on the compound, whose other calculations supply the inputs that aren't derived here.

S3, an ordered state, as partly relaxed in r²SCAN+rVV10 with no U, in fractional coordinates:
P212121; a 5.200, b 7.286, c 10.226, α 90.0, β 90.0, γ 90.0
Gd 4a 0.455 0.231 0.746
Mn 4a 0.499 0.583 0.072
Sb 4a 0.498 0.073 0.061
O 4a 0.693 0.339 0.438
O 4a 0.878 0.989 0.384
O 4a 0.329 0.512 0.872
O 4a 0.809 0.679 0.552
O 4a 0.353 0.131 0.234
Gd has 7 O at 2.30–2.51 Å; Mn has 6 O at 2.12–2.29 Å; Sb has 6 O at 1.95–2.12 Å.
By those neighbours, the Gd polyhedra share edges with one another and form chains; the Mn polyhedra share corners with one another and form chains; the Sb polyhedra share corners with one another and form chains. All the bonds between cations and anions together form a three-dimensional network.

A calculation below may use another cell or other axes, or relax the structure again.

## Magnetism of GdMnSbO5, polymorph S3

These runs look for the magnetic ground state. They fix a Hubbard U, try several fillings of the open shells, and go on to compare spin orders where there are any to compare.

Starting structure, polymorph S3, from a relaxation in r²SCAN+rVV10 that didn't meet its tolerances
atoms  volume (Å³ an atom)
32     12.107

Our DFT code, linear response in r²SCAN+U, polymorph S3, in a first state, with U in = Gd 4.0 eV, Mn 4.0 eV, cell repeated 2×1×1
Crystal: 64 atoms, lattice volume = 774.824 Å³
Mn (atom 20 and its equivalents): n₀ = 5.1965, χ₀ = -0.0450 eV⁻¹, χ = -0.0386 eV⁻¹, U = 3.679 eV
Gd (atom 28 and its equivalents): n₀ = 7.0394, χ₀ = -0.0107 eV⁻¹, χ = -0.0104 eV⁻¹, U = 2.828 eV

Mean energy of the shell's filled levels (eV), polymorph S3, and the U at which r²SCAN+U meets HSE06: U in + (HSE06 − at U in) / (at U in + 1 − at U in)
element  measured from                      HSE06   at U in  at U in + 1  U (eV)
Gd       the mean of the filled O p levels  -1.583  -2.006   -2.536       3.2

Our DFT code, linear response in r²SCAN+U, polymorph S3, in the lowest state of the search below, with U in = Gd 3.2 eV, Mn 3.68 eV, cell repeated 2×1×1
Crystal: 64 atoms, lattice volume = 774.824 Å³
Mn (atom 20 and its equivalents): n₀ = 5.2007, χ₀ = -0.0468 eV⁻¹, χ = -0.0399 eV⁻¹, U = 3.740 eV
Mn (atom 21 and its equivalents): n₀ = 5.2007, χ₀ = -0.0468 eV⁻¹, χ = -0.0399 eV⁻¹, U = 3.740 eV
Gd (atom 28 and its equivalents): n₀ = 7.0434, χ₀ = -0.0122 eV⁻¹, χ = -0.0118 eV⁻¹, U = 3.079 eV
Gd (atom 29 and its equivalents): n₀ = 7.0434, χ₀ = -0.0122 eV⁻¹, χ = -0.0118 eV⁻¹, U = 3.079 eV

Mean energy of the shell's filled levels (eV), polymorph S3, and the U at which r²SCAN+U meets HSE06: U in + (HSE06 − at U in) / (at U in + 1 − at U in)
element  measured from                      HSE06   at U in  at U in + 1  U (eV)
Gd       the mean of the filled O p levels  -1.583  -1.577   -2.112       3.21

U by element, polymorph S3. The U used comes from the state before the last search, as the mean over that element's sites, and the last column is how far it moves when recalculated in that search's lowest state
element  U used (eV)  from              change (eV)
Gd       3.2          matched to HSE06  0.01
Mn       3.68         linear response   0.06

Occupation-matrix control in r²SCAN+U, polymorph S3, Mn with 5 electrons: 5 of 5 starts converged (the shell has 1 high-spin filling), and the lowest 5 are listed
start                        above lowest (eV an ion)  gap (eV)  moments (μB)
↑ z2 xz yz x2-y2 xy, ↓ none  0.0000                    1.61      Mn |m| 4.22 to 4.22 Gd |m| 6.89 to 6.89
↑ xz yz x2-y2 xy, ↓ yz       1.8834                    1.65      Mn |m| 2.57 to 2.57 Gd |m| 6.89 to 6.89
↑ xz yz x2-y2 xy, ↓ xz       2.1405                    1.29      Mn |m| 2.60 to 2.60 Gd |m| 6.89 to 6.89
↑ xz yz xy, ↓ xz yz          2.2332                    2.12      Mn |m| 0.86 to 0.86 Gd |m| 6.89 to 6.89
↑ xz yz xy, ↓ yz xy          2.2401                    1.99      Mn |m| 0.86 to 0.86 Gd |m| 6.88 to 6.88

Occupation-matrix control in r²SCAN+U, polymorph S3, Gd with 7 electrons: 1 of 1 starts converged (its two orbital bases give 1 distinct high-spin filling), and the lowest 1 are listed
start                                              above lowest (eV an ion)  gap (eV)  moments (μB)
↑ x3 y3 z3 x(y2-z2) y(z2-x2) z(x2-y2) xyz, ↓ none  0.0000                    1.61      Mn |m| 4.22 to 4.22 Gd |m| 6.89 to 6.89

U-ramping in r²SCAN+U, polymorph S3
share of U  E (eV)        gap (eV)
0           -90393.58516  0.605
0.1         -90393.29286  0.723
0.2         -90393.01023  0.837
0.4         -90392.47194  1.055
0.6         -90391.96659  1.258
0.8         -90391.4911   1.444
1           -90391.04284  1.613

The routes to the ground state at that U, polymorph S3. Each is named for its start, which the run is free to leave. The fillings tried have the nominal charge's count of electrons, or one within an electron of it. Where none of them beat the state that the search began with, an element's lowest filling is that state's
route                          E (eV)        gap (eV)  moments (μB)
lowest of all                  -90391.07336  2.139     Mn +4.22,-4.22,-4.22,+4.22 Gd +6.89,+6.88,+6.88,+6.89
each element's lowest filling  -90391.04284  1.613     Mn +4.22,+4.22,+4.22,+4.22 Gd +6.89,+6.89,+6.89,+6.89
Our code's search              -90391.07336  2.139     Mn +4.22,-4.22,-4.22,+4.22 Gd +6.89,+6.88,+6.88,+6.89
U-ramping                      -90391.04284  1.613     Mn +4.22,+4.22,+4.22,+4.22 Gd +6.89,+6.89,+6.89,+6.89

The state that goes on, after relaxation of the cell and atoms in r²SCAN+U+D4, polymorph S3
state      atoms  volume (Å³ an atom)  space group  E (eV)        gap (eV)  moments (μB)
filling 1  32     12.259               P2_12_12_1   -90394.67717  1.884     Mn +4.26,+4.26,+4.26,+4.26 Gd +6.89,+6.89,+6.89,+6.89

The primitive cell to which the supercells and wavevectors below refer, and its spins, polymorph S3
a =   5.2314  -0.0001   0.0000  (Å; length 5.231)
b =  -0.0001   7.3119   0.0001  (Å; length 7.312)
c =   0.0000   0.0001  10.2557  (Å; length 10.256)
element  fractional position   moment (μB)
Mn       0.4980 0.5833 0.0715  +4.26
Mn       0.5025 0.0833 0.4280  +4.26
Mn       0.9980 0.9172 0.9281  +4.26
Mn       0.0025 0.4172 0.5716  +4.26
Gd       0.4566 0.2300 0.7475  +6.89
Gd       0.9566 0.2705 0.2521  +6.89
Gd       0.5439 0.7300 0.7520  +6.89
Gd       0.0439 0.7705 0.2476  +6.89

Collinear spin orders in r²SCAN+U, polymorph S3: the lowest 14 of 47, each against parallel spins in its own supercell (rows of the matrix on the primitive cell)
supercell    spins             above parallel (meV a primitive cell)  gap (eV)
100/020/001  duudddddudduuuuu  -26.719                                2.39
100/020/001  duudddduudduuuuu  -26.229                                2.38
100/010/001  udduduud          -25.884                                2.40
100/020/001  duududduudduduud  -24.741                                2.40
100/010/001  udduuudd          -23.143                                2.40
100/010/001  udduuuuu          -22.691                                2.36
100/010/001  udduudud          -22.430                                2.40
100/010/001  uuddudud          -22.073                                2.38
100/010/001  uudduudd          -21.158                                2.38
100/010/001  uudduddu          -21.010                                2.38
200/010/001  uudddduduudduudu  -20.959                                2.38
100/010/001  uudduuuu          -20.702                                2.34
100/010/001  udduuddu          -20.111                                2.41
200/010/001  ddduduuuuuududdd  -19.231                                2.23

The order that is called the lowest from here on, polymorph S3
duudddddudduuuuu in 100/020/001

Heisenberg fit, E = −Σ J s·s′ over pairs of unit spins within 7.0 Å, polymorph S3: 47 orders, rms energy 16.089 meV, rms miss of an order that is left out 0.634 meV
pair   distance (Å)  pairs a cell  J (meV)         error (meV)
Gd–Gd  3.68–3.68     4             -0.089          0.019
Gd–Gd  5.23–5.23     4             0.104           0.018
Gd–Gd  5.72–5.81     8             0.011           0.009
Gd–Gd  6.01–6.01     4             not determined
Gd–Gd  6.50–6.50     4             not determined
Gd–Gd  6.76–6.86     12            not determined
Gd–Mn  3.28–3.28     4             -0.794          0.025
Gd–Mn  3.46–3.46     4             -0.440          0.025
Gd–Mn  3.64–3.65     4             -0.231          0.025
Gd–Mn  3.80–3.80     4             -0.127          0.024
Gd–Mn  4.08–4.08     4             0.732           0.024
Gd–Mn  4.21–4.21     4             0.413           0.025
Gd–Mn  5.78–5.87     8             0.004           0.016
Gd–Mn  6.06–6.07     8             0.027           0.020
Gd–Mn  6.47–6.55     8             0.019           0.022
Gd–Mn  6.65–6.65     4             0.002           0.023
Gd–Mn  6.84–6.88     8             0.069           0.019
Mn–Mn  3.87–3.87     4             -2.369          0.021
Mn–Mn  5.17–5.23     8             -0.344          0.016
Mn–Mn  5.72–5.72     4             0.031           0.021
Mn–Mn  5.87–5.89     8             -0.085          0.010

Our DFT code, HSE06, polymorph S3, the lowest order, run in supercell 100/020/001
Crystal: 64 atoms, lattice volume = 784.600 Å³
Magnetization: 0.0000 μB (312.0000 up, 312.0000 down)
Absolute magnetization: 95.5959 μB (∫|ρ↑−ρ↓|, with the PAW one-centre terms)
E sigma→0 (E₀):  -180506.459672 eV

Our DFT code, HSE06, polymorph S3, a rival (duudddduudduuuuu in 100/020/001), run in supercell 100/020/001
Crystal: 64 atoms, lattice volume = 784.600 Å³
Magnetization: 14.0000 μB (319.0000 up, 305.0000 down)
Absolute magnetization: 95.6028 μB (∫|ρ↑−ρ↓|, with the PAW one-centre terms)
E sigma→0 (E₀):  -180506.461707 eV

That rival above the lowest order, polymorph S3. It is the closest among the orders that fit one supercell with the lowest, kept their moments before the hybrid and differ from it in the fitted pairs' alignments. The hybrid's difference is rounded to a hundredth of a meV
functional  meV a primitive cell
r²SCAN+U    0.490
HSE06       -1.020

Classical Monte Carlo on the fitted couplings, without anisotropy, polymorph S3. Those that aren't determined keep the damped fit's own values. The order parameter m is the root of the spins' share in their strongest wavevector, and the other columns are the largest cell's. χ is from the net moment's mean square with nothing subtracted, so in a cell with a net moment it grows with the cell
T (K)  m, 384 spins  m, 1536 spins  m, 3840 spins  C (k_B a spin)  χ (μB/T a spin)  net moment / saturation  wavevector
1.98   0.880         0.880          0.880          1.22            0.659            0.006                    0 0.375 0
2.44   0.845         0.851          0.850          1.09            0.608            0.007                    0 0.375 0
3.24   0.787         0.788          0.788          0.95            0.612            0.008                    0 0.375 0
4.3    0.681         0.694          0.693          1.40            0.625            0.009                    0 0.375 0
5.32   0.524         0.547          0.564          1.51            0.617            0.010                    0 0.375 0
7.06   0.338         0.227          0.166          0.80            0.664            0.012                    0 0.375 0
9.38   0.286         0.169          0.112          0.62            0.503            0.012                    0 0.375 0
11.6   0.269         0.150          0.101          0.49            0.437            0.013                    0 0.5 0.167
15.4   0.256         0.140          0.092          0.36            0.361            0.013                    0 0.375 0

Peaks in that Monte Carlo, polymorph S3
spins  peak of m's variance (K)  maximum of smoothed C (K)  its height (k_B a spin)
384    5.17                      4.96                       1.47
1536   5.87                      5.71                       1.78
3840   6.19                      6.13                       1.77
peak of m's variance for 8 sets of couplings drawn from the fit's errors, each cooled through half as many temperatures, 384 spins (K): 6.28, 5.1, 5.33, 4.94, 5.8, 5.59, 5.7, 6.29
their standard deviation (K): 0.5
m at the lowest temperature (0.734 K), from the smallest cell to the largest: 0.956, 0.958, 0.958
the largest cell's strongest wavevector at the 33 temperatures below the peak: 0 0.375 0 at 33
its highest m there: 0.958

The lowest order after its own relaxation in r²SCAN+U+D4, polymorph S3. A supercell has its own k-mesh, so this energy doesn't compare with the primitive cell's
state         atoms  volume (Å³ an atom)  space group  E (eV)         gap (eV)  moments (μB)
lowest order  64     12.259               P2_12_12_1   -180789.40724  2.4       Mn -4.26,+4.26,+4.26,-4.26,+4.26,-4.26,-4.26,+4.26 Gd -6.89,-6.89,-6.89,-6.89,+6.89,+6.89,+6.89,+6.89



Our DFT code, the lowest of the runs with spin–orbit coupling, polymorph S3. Fully relativistic potentials give this energy a zero of its own
Magnetization: |M| = 0.0000 μB,  M = (+0.0000, +0.0000, -0.0000) μB
E sigma→0 (E₀):  -180534.783021 eV
--- Hubbard shell moments (per corrected site; Tr N in electrons; μ in μ_B) ---
  shell 0 (Mn): Tr N=5.1939  μ_S=(-0.1895, -4.7458, +0.0114)  μ_L=(-0.0001, -0.0003, -0.0000)  μ=(-0.1896, -4.7461, +0.0114)
  shell 1 (Mn): Tr N=5.1945  μ_S=(+0.1895, +4.7453, -0.0114)  μ_L=(-0.0000, +0.0003, -0.0000)  μ=(+0.1895, +4.7457, -0.0114)
  shell 2 (Mn): Tr N=5.1944  μ_S=(+0.1895, +4.7454, -0.0114)  μ_L=(-0.0000, +0.0003, +0.0000)  μ=(+0.1895, +4.7457, -0.0114)
  shell 3 (Mn): Tr N=5.1939  μ_S=(-0.1895, -4.7457, +0.0114)  μ_L=(-0.0001, -0.0003, +0.0000)  μ=(-0.1896, -4.7461, +0.0114)
  shell 4 (Gd): Tr N=7.0430  μ_S=(-0.2762, -6.9167, +0.0166)  μ_L=(-0.0009, -0.0141, +0.0001)  μ=(-0.2771, -6.9308, +0.0167)
  (the other shells' lines are left out)

Our DFT code, high-frequency dielectric tensor by linear response in HSE06, polymorph S3, and the hybrid's share of exact exchange
  4.115   -0.000   -0.000
 -0.000    4.016    0.000
 -0.000    0.000    4.169
3 / trace = 3 / 12.300 = 0.244
Our DFT code warned that the k-mesh looks too coarse for this response.

On the structure relaxed in r2SCAN+EpsX+D4, polymorph S3 (64 atoms, P2_12_12_1, 12.112 Å³ an atom). The gaps are between the points of a coarse k-mesh, and so are upper limits
method and order                E (eV)         gap (eV)  net moment (μB)  moments (μB)
r2SCAN+EpsX+D4, lowest order    -180757.96296  4.282     0.0              Mn -4.25,+4.25,+4.25,-4.25,+4.25,-4.25,-4.25,+4.25 Gd -6.90,-6.90,-6.90,-6.90,+6.90,+6.90,+6.90,+6.90
r2SCAN+EpsX+D4, parallel spins  -180757.87834  3.762     96.0             Mn +4.26,+4.26,+4.26,+4.26,+4.26,+4.26,+4.26,+4.26 Gd +6.90,+6.90,+6.90,+6.90,+6.90,+6.90,+6.90,+6.90
HSE06+D4, lowest order          -180523.17403  3.086     0.0              Mn -4.21,+4.21,+4.21,-4.21,+4.21,-4.21,-4.21,+4.21 Gd -6.88,-6.87,-6.87,-6.88,+6.88,+6.87,+6.87,+6.88

The lowest order's own cell after that relaxation, and its moments over 0.3 μB, polymorph S3
a =  -5.2086   0.0002  -0.0000  (Å; length 5.209)
b =  -0.0000   0.0002 -10.2409  (Å; length 10.241)
c =   0.0006 -14.5319   0.0002  (Å; length 14.532)
element  fractional position   moment (μB)
Mn       0.5038 0.9278 0.2070  -4.25
Mn       0.4955 0.5725 0.4569  +4.25
Mn       0.0039 0.0725 0.0429  +4.25
Mn       0.9956 0.4279 0.2927  -4.25
Gd       0.5425 0.2506 0.3854  -6.90
Gd       0.0424 0.7498 0.3644  -6.90
Gd       0.4571 0.2498 0.1353  -6.90
Gd       0.9570 0.7506 0.1144  -6.90
Mn       0.5038 0.9278 0.7070  +4.25
Mn       0.4955 0.5725 0.9569  -4.25
Mn       0.0039 0.0725 0.5429  -4.25
Mn       0.9956 0.4279 0.7927  +4.25
Gd       0.5425 0.2506 0.8854  +6.90
Gd       0.0424 0.7498 0.8644  +6.90
Gd       0.4571 0.2498 0.6353  +6.90
Gd       0.9570 0.7506 0.6144  +6.90

### Limits

An order is the lowest only among the collinear ones that were tried, and on the one state of the open shells that they started from. Any temperature is for classical spins with fitted couplings. For an open f shell that isn't half filled, those leave out the shell's large anisotropy, and the temperature is no prediction.

## Charges and bonding of GdMnSbO5 in polymorph S3

It is one ordered structure, in space group P212121.

Bader's analysis divides space at the surfaces across which the electron density has no gradient, so that each nucleus has a basin. The basins were found in the density of all electrons, rebuilt from the projector-augmented waves, with the weights of Yu and Trinkle in critic2. The smooth valence density was then added up in them, since a grid can't resolve the cusps at the nuclei.

The cell has 32 atoms, and these vectors in Å, which fix the axes x, y and z and all fractional coordinates: a₁ = (5.2002, 0.0000, 0.0000); a₂ = (0.0000, 7.2856, 0.0000); a₃ = (0.0000, 0.0000, 10.2257). The density is that of r²SCAN+rVV10 in VASP at 600 eV, on a 3×3×2 mesh of k-points, and is tabulated on a grid of 90×128×180 points. A Hubbard U − J of 1.8 eV on the d shell of Mn and 4.7 eV on the f shell of Gd is added, as calculated in VASP for this composition (for Mn chosen within the range tried to match HSE06's moment; for Gd from linear response), and the structure is kept as it was relaxed, without a U and with the relaxation's own spins. The spins are in the lowest collinear order that was found for a cell of 32 atoms, with opposed sublattices.

```
       N       E                     dE             d eps       ncg     rms          rms(c)
DAV:   1     0.918257270571E+04    0.91826E+04   -0.98077E+04 14710   0.125E+04
DAV:   2     0.368997965894E+04   -0.54926E+04   -0.46571E+04 11609   0.255E+03
DAV:   3     0.814963611355E+03   -0.28750E+04   -0.26999E+04 12341   0.945E+02
DAV:   4    -0.147404994114E+03   -0.96237E+03   -0.87840E+03 15196   0.638E+02
DAV:   5    -0.449140554281E+03   -0.30174E+03   -0.26748E+03 15657   0.524E+02
DAV:   6    -0.556858168419E+03   -0.10772E+03   -0.10207E+03 15740   0.344E+02    0.901E+02
DAV:   7    -0.495974089352E+03    0.60884E+02   -0.48247E+02 15568   0.244E+02    0.188E+02
DAV:   8    -0.507997616280E+03   -0.12024E+02   -0.14373E+02 15760   0.153E+02    0.164E+02
DAV:   9    -0.510707353573E+03   -0.27097E+01   -0.90509E+01 15760   0.108E+02    0.586E+01
DAV:  10    -0.514400512763E+03   -0.36932E+01   -0.44242E+01 15760   0.680E+01    0.461E+01
DAV:  11    -0.515859870873E+03   -0.14594E+01   -0.14350E+01 15734   0.447E+01    0.399E+01
DAV:  12    -0.516503265667E+03   -0.64339E+00   -0.60932E+00 15760   0.248E+01    0.428E+01
DAV:  13    -0.516769784440E+03   -0.26652E+00   -0.25944E+00 15752   0.172E+01    0.530E+01
DAV:  14    -0.516857945401E+03   -0.88161E-01   -0.27621E+00 15728   0.233E+01    0.176E+01
DAV:  15    -0.517033088884E+03   -0.17514E+00   -0.13012E+00 15624   0.114E+01    0.114E+01
DAV:  16    -0.517032603473E+03    0.48541E-03   -0.53377E-01 15520   0.780E+00    0.144E+01
DAV:  17    -0.517071689197E+03   -0.39086E-01   -0.45235E-01 15747   0.727E+00    0.226E+01
DAV:  18    -0.517088136551E+03   -0.16447E-01   -0.22649E-01 15752   0.549E+00    0.259E+01
DAV:  19    -0.517109992365E+03   -0.21856E-01   -0.13946E-01 15739   0.378E+00    0.270E+01
DAV:  20    -0.517125458021E+03   -0.15466E-01   -0.10755E-01 15752   0.318E+00    0.299E+01
DAV:  21    -0.517139850151E+03   -0.14392E-01   -0.81592E-02 15744   0.283E+00    0.327E+01
DAV:  22    -0.517143520574E+03   -0.36704E-02   -0.63490E-02 15752   0.242E+00    0.319E+01
DAV:  23    -0.517149063855E+03   -0.55433E-02   -0.49721E-02 15760   0.197E+00    0.322E+01
DAV:  24    -0.517153704529E+03   -0.46407E-02   -0.40771E-02 15744   0.177E+00    0.318E+01
DAV:  25    -0.517153093184E+03    0.61134E-03   -0.32053E-02 15744   0.154E+00    0.317E+01
DAV:  26    -0.517159132299E+03   -0.60391E-02   -0.24576E-02 15504   0.148E+00    0.306E+01
DAV:  27    -0.517161449990E+03   -0.23177E-02   -0.19861E-02 15744   0.118E+00    0.288E+01
DAV:  28    -0.517161933824E+03   -0.48383E-03   -0.15120E-02 15632   0.112E+00    0.256E+01
DAV:  29    -0.517150408071E+03    0.11526E-01   -0.14290E-02 15336   0.142E+00    0.192E+01
DAV:  30    -0.517138826696E+03    0.11581E-01   -0.21684E-02 15384   0.173E+00    0.124E+01
DAV:  31    -0.517137045844E+03    0.17809E-02   -0.18647E-02 15552   0.132E+00    0.930E+00
DAV:  32    -0.517136976903E+03    0.68940E-04   -0.10630E-02 15736   0.999E-01    0.836E+00
DAV:  33    -0.517137834540E+03   -0.85764E-03   -0.63401E-03 15760   0.747E-01    0.834E+00
DAV:  34    -0.517139473241E+03   -0.16387E-02   -0.48569E-03 15488   0.592E-01    0.917E+00
DAV:  35    -0.517143718430E+03   -0.42452E-02   -0.46781E-03 15472   0.747E-01    0.116E+01
DAV:  36    -0.517137275359E+03    0.64431E-02   -0.50475E-03 14912   0.130E+00    0.852E+00
DAV:  37    -0.517132093713E+03    0.51816E-02   -0.11154E-02 15400   0.129E+00    0.528E+00
DAV:  38    -0.517131650410E+03    0.44330E-03   -0.91656E-03 15624   0.915E-01    0.299E+00
DAV:  39    -0.517131931425E+03   -0.28101E-03   -0.41108E-03 15704   0.635E-01    0.225E+00
DAV:  40    -0.517132300922E+03   -0.36950E-03   -0.19092E-03 15648   0.436E-01    0.201E+00
DAV:  41    -0.517132088132E+03    0.21279E-03   -0.15718E-03 15144   0.457E-01    0.184E+00
DAV:  42    -0.517131775157E+03    0.31298E-03   -0.16687E-03 15200   0.426E-01    0.155E+00
DAV:  43    -0.517131720001E+03    0.55156E-04   -0.14621E-03 15712   0.368E-01    0.909E-01
DAV:  44    -0.517131748114E+03   -0.28114E-04   -0.10002E-03 15624   0.292E-01    0.553E-01
DAV:  45    -0.517131776594E+03   -0.28480E-04   -0.73518E-04 15576   0.246E-01    0.471E-01
DAV:  46    -0.517131829377E+03   -0.52783E-04   -0.54014E-04 15032   0.194E-01    0.453E-01
DAV:  47    -0.517131843277E+03   -0.13900E-04   -0.40953E-04 12024   0.176E-01    0.524E-01
DAV:  48    -0.517131836389E+03    0.68876E-05   -0.32307E-04 10592   0.159E-01    0.466E-01
DAV:  49    -0.517131838514E+03   -0.21254E-05   -0.42278E-04 13592   0.158E-01    0.278E-01
DAV:  50    -0.517131859455E+03   -0.20940E-04   -0.29289E-04 13272   0.144E-01    0.141E-01
DAV:  51    -0.517131878051E+03   -0.18597E-04   -0.19537E-04  9776   0.115E-01    0.123E-01
DAV:  52    -0.517131892412E+03   -0.14361E-04   -0.15159E-04  8232   0.867E-02    0.138E-01
DAV:  53    -0.517131903579E+03   -0.11167E-04   -0.12549E-04  8064   0.789E-02    0.114E-01
DAV:  54    -0.517131914413E+03   -0.10834E-04   -0.10592E-04  8048   0.689E-02    0.971E-02
DAV:  55    -0.517131920770E+03   -0.63568E-05   -0.87707E-05  7968   0.633E-02
   1 F= -.51713192E+03 E0= -.51713192E+03  d E =-.222500E-70  mag=     0.0000
```

This is critic2's table, with the atoms in order of atomic number. Volumes are in bohr³, each of 0.14818 Å³. The last column has the valence electrons in each basin, and the columns cp, ncp and mult, which label the sites, aren't used. Nor are Pop and Lap, the sums of the whole density and its Laplacian, which the cusps spoil.

```
* Integrated atomic properties
# Integrable properties 1 to 4
# Id   cp   ncp   Name  Z   mult     Volume            Pop             Lap          electrons
  1    1    1      O    8   --   8.43697402E+01  9.33752108E+00  1.97237750E-02  7.35951780E+00
  2    2    1      O    8   --   8.43696623E+01  9.33752465E+00  1.97240150E-02  7.35952049E+00
  3    3    1      O    8   --   8.43696196E+01  9.33752351E+00  1.97239313E-02  7.35951961E+00
  4    4    1      O    8   --   8.43696394E+01  9.33752605E+00  1.97233120E-02  7.35951850E+00
  5    5    2      O    8   --   8.13564370E+01  9.34475136E+00 -2.25988548E-01  7.34322466E+00
  6    6    2      O    8   --   8.13563853E+01  9.34474142E+00 -2.26009945E-01  7.34322345E+00
  7    7    2      O    8   --   8.13564159E+01  9.34474110E+00 -2.26007326E-01  7.34322421E+00
  8    8    2      O    8   --   8.13564091E+01  9.34475234E+00 -2.25988215E-01  7.34322487E+00
  9    9    3      O    8   --   8.44453099E+01  9.33191755E+00  1.16141949E-01  7.35034714E+00
  10   10   3      O    8   --   8.44453721E+01  9.33191372E+00  1.16142442E-01  7.35034726E+00
  11   11   3      O    8   --   8.44453818E+01  9.33191360E+00  1.16139504E-01  7.35034931E+00
  12   12   3      O    8   --   8.44453888E+01  9.33191306E+00  1.16142409E-01  7.35034773E+00
  13   13   4      O    8   --   8.33478052E+01  9.34712115E+00 -1.97210672E-02  7.34289621E+00
  14   14   4      O    8   --   8.33478282E+01  9.34712195E+00 -1.97250905E-02  7.34289574E+00
  15   15   4      O    8   --   8.33478550E+01  9.34711998E+00 -1.97207007E-02  7.34289498E+00
  16   16   4      O    8   --   8.33477956E+01  9.34712274E+00 -1.97257353E-02  7.34289673E+00
  17   17   5      O    8   --   9.63169489E+01  9.35587398E+00  1.14563935E-01  7.34093757E+00
  18   18   5      O    8   --   9.63170643E+01  9.35586446E+00  1.14572902E-01  7.34093746E+00
  19   19   5      O    8   --   9.63170771E+01  9.35587108E+00  1.14562344E-01  7.34093748E+00
  20   20   5      O    8   --   9.63170441E+01  9.35586589E+00  1.14570231E-01  7.34093566E+00
  21   21   6      Mn   25  --   6.53862645E+01  2.35967420E+01  1.07999182E-01  1.34593517E+01
  22   22   6      Mn   25  --   6.53862005E+01  2.35967453E+01  1.07997862E-01  1.34593518E+01
  23   23   6      Mn   25  --   6.53863851E+01  2.35967469E+01  1.08026963E-01  1.34593527E+01
  24   24   6      Mn   25  --   6.53864334E+01  2.35967438E+01  1.08023781E-01  1.34593540E+01
  25   25   7      Sb   51  --   6.23204174E+01  4.71716479E+01  2.36401613E-02  1.20149629E+01
  26   26   7      Sb   51  --   6.23204409E+01  4.71716437E+01  2.36374719E-02  1.20149644E+01
  27   27   7      Sb   51  --   6.23204128E+01  4.71716472E+01  2.36393105E-02  1.20149636E+01
  28   28   7      Sb   51  --   6.23204562E+01  4.71716466E+01  2.36375034E-02  1.20149624E+01
  29   29   8      Gd   64  --   9.60533023E+01  6.03873162E+01 -1.36363420E-01  1.57887624E+01
  30   30   8      Gd   64  --   9.60533951E+01  6.03873109E+01 -1.36353719E-01  1.57887640E+01
  31   31   8      Gd   64  --   9.60535760E+01  6.03873263E+01 -1.36372733E-01  1.57887596E+01
  32   32   8      Gd   64  --   9.60533131E+01  6.03873273E+01 -1.36356485E-01  1.57887536E+01
------------------------------------------------------------------------------------------------
  Sum                            2.61438578E+03  7.11491545E+02 -3.52633200E-11  3.12000000E+02
```

critic2 took 4.5 s, reading the grids included, with 16 threads (AMD EPYC).

The basins hold 312.000 of the cell's 312 valence electrons, and fill 387.41 of its 387.41 Å³. An atom's charge is the valence count that the calculation gives it, less the electrons N in its basin. Its radius is that of a sphere of the basin's volume.

The moments are sums of VASP's spin density in soft-edged spheres round the atoms, as large as can be without overlapping (radii Mn 0.96 Å, Gd 1.04 Å). They miss the spin between the spheres, so they can lie below VASP's projected moments.

| Site | Atoms | Fractional position | Valence | N | Charge (e) | Volume (Å³) | Radius (Å) | Moment in a sphere (μB) |
| --- | --- | --- | --- | --- | --- | --- | --- | --- |
| Gd | 4 | 0.455 0.231 0.746 | 18 | 15.789 | +2.211 | 14.23 | 1.50 | -6.91, +6.91, +6.91, -6.91 |
| Mn | 4 | 0.499 0.583 0.072 | 15 | 13.459 | +1.541 | 9.69 | 1.32 | +4.20, -4.20, -4.20, +4.20 |
| Sb | 4 | 0.498 0.073 0.061 | 15 | 12.015 | +2.985 | 9.23 | 1.30 | 0.00, 0.00, 0.00, 0.00 |
| O1 | 4 | 0.693 0.339 0.438 | 6 | 7.359 | -1.359 | 12.50 | 1.44 | 0.00, 0.00, 0.00, 0.00 |
| O2 | 4 | 0.878 0.989 0.384 | 6 | 7.343 | -1.343 | 12.06 | 1.42 | -0.02, +0.02, -0.02, +0.02 |
| O3 | 4 | 0.329 0.512 0.872 | 6 | 7.350 | -1.350 | 12.51 | 1.44 | +0.02, -0.02, -0.02, +0.02 |
| O4 | 4 | 0.809 0.679 0.552 | 6 | 7.343 | -1.343 | 12.35 | 1.43 | +0.01, +0.01, -0.01, -0.01 |
| O5 | 4 | 0.353 0.131 0.234 | 6 | 7.341 | -1.341 | 14.27 | 1.50 | -0.03, -0.03, +0.03, +0.03 |

For an error bar the charges were found again in r²SCAN+U with lighter settings: 500 eV, a 2×2×1 mesh, a grid of 72×108×144 points and no rVV10.

```
* Integrated atomic properties
# Integrable properties 1 to 4
# Id   cp   ncp   Name  Z   mult     Volume            Pop             Lap          electrons
  1    1    1      O    8   --   8.44948304E+01  9.40051576E+00  1.00688006E-01  7.36249032E+00
  2    2    1      O    8   --   8.44948304E+01  9.40051576E+00  1.00688006E-01  7.36249032E+00
  3    3    1      O    8   --   8.44948304E+01  9.40051576E+00  1.00688006E-01  7.36249032E+00
  4    4    1      O    8   --   8.44948304E+01  9.40051576E+00  1.00688006E-01  7.36249032E+00
  5    5    2      O    8   --   8.13781941E+01  9.32835999E+00 -8.24364338E-01  7.34495329E+00
  6    6    2      O    8   --   8.13781941E+01  9.32835999E+00 -8.24364338E-01  7.34495329E+00
  7    7    2      O    8   --   8.13781941E+01  9.32835999E+00 -8.24364338E-01  7.34495329E+00
  8    8    2      O    8   --   8.13781941E+01  9.32835999E+00 -8.24364338E-01  7.34495329E+00
  9    9    3      O    8   --   8.43664782E+01  9.30061101E+00 -1.14993443E-01  7.35148359E+00
  10   10   3      O    8   --   8.43664782E+01  9.30061101E+00 -1.14993443E-01  7.35148359E+00
  11   11   3      O    8   --   8.43664782E+01  9.30061101E+00 -1.14993443E-01  7.35148359E+00
  12   12   3      O    8   --   8.43664782E+01  9.30061101E+00 -1.14993443E-01  7.35148359E+00
  13   13   4      O    8   --   8.34652223E+01  9.29713157E+00  4.39165305E-02  7.34575698E+00
  14   14   4      O    8   --   8.34652223E+01  9.29713157E+00  4.39165305E-02  7.34575698E+00
  15   15   4      O    8   --   8.34652223E+01  9.29713157E+00  4.39165305E-02  7.34575698E+00
  16   16   4      O    8   --   8.34652223E+01  9.29713157E+00  4.39165305E-02  7.34575698E+00
  17   17   5      O    8   --   9.61279447E+01  9.30661121E+00  1.54408948E-02  7.34099421E+00
  18   18   5      O    8   --   9.61279447E+01  9.30661121E+00  1.54408948E-02  7.34099421E+00
  19   19   5      O    8   --   9.61279447E+01  9.30661121E+00  1.54408948E-02  7.34099421E+00
  20   20   5      O    8   --   9.61279447E+01  9.30661121E+00  1.54408948E-02  7.34099421E+00
  21   21   6      Mn   25  --   6.52146974E+01  2.35788624E+01  3.02129163E-01  1.34547109E+01
  22   22   6      Mn   25  --   6.52146974E+01  2.35788624E+01  3.02129163E-01  1.34547109E+01
  23   23   6      Mn   25  --   6.52146974E+01  2.35788624E+01  3.02129163E-01  1.34547109E+01
  24   24   6      Mn   25  --   6.52146974E+01  2.35788624E+01  3.02129163E-01  1.34547109E+01
  25   25   7      Sb   51  --   6.23037964E+01  4.98408906E+01  8.01370101E-01  1.20136404E+01
  26   26   7      Sb   51  --   6.23037964E+01  4.98408906E+01  8.01370101E-01  1.20136404E+01
  27   27   7      Sb   51  --   6.23037964E+01  4.98408906E+01  8.01370101E-01  1.20136404E+01
  28   28   7      Sb   51  --   6.23037964E+01  4.98408906E+01  8.01370101E-01  1.20136404E+01
  29   29   8      Gd   64  --   9.62452807E+01  5.99981265E+01 -3.24186915E-01  1.57859737E+01
  30   30   8      Gd   64  --   9.62452807E+01  5.99981265E+01 -3.24186914E-01  1.57859737E+01
  31   31   8      Gd   64  --   9.62452807E+01  5.99981265E+01 -3.24186915E-01  1.57859737E+01
  32   32   8      Gd   64  --   9.62452807E+01  5.99981265E+01 -3.24186915E-01  1.57859737E+01
------------------------------------------------------------------------------------------------
  Sum                            2.61438578E+03  7.20204436E+02 -1.22518107E-11  3.12000013E+02
```

critic2 took 1.9 s, reading the grids included, with 16 threads (AMD EPYC).

Then they were found with those settings in the hybrid HSE06, with no U.

```
       N       E                     dE             d eps       ncg     rms          rms(c)
DAV:   1    -0.383725569296E+03   -0.38373E+03   -0.62172E+00  4828   0.228E+01    0.715E+01
DAV:   2    -0.383891245660E+03   -0.16568E+00   -0.15628E+00  5200   0.123E+01    0.606E+01
DAV:   3    -0.383906289997E+03   -0.15044E-01   -0.26934E-01  4648   0.625E+00    0.459E+01
DAV:   4    -0.383920165304E+03   -0.13875E-01   -0.17643E-01  4740   0.324E+00    0.375E+01
DAV:   5    -0.383925501858E+03   -0.53366E-02   -0.61211E-02  4480   0.255E+00    0.283E+01
DAV:   6    -0.383927387569E+03   -0.18857E-02   -0.29868E-02  3576   0.159E+00    0.213E+01
DAV:   7    -0.383928260130E+03   -0.87256E-03   -0.18655E-02  3264   0.126E+00    0.161E+01
DAV:   8    -0.383928643232E+03   -0.38310E-03   -0.10399E-02  2148   0.940E-01    0.121E+01
DAV:   9    -0.383928978014E+03   -0.33478E-03   -0.77407E-03  1776   0.820E-01    0.910E+00
DAV:  10    -0.383929370214E+03   -0.39220E-03   -0.64730E-03  1704   0.711E-01    0.684E+00
DAV:  11    -0.383929779905E+03   -0.40969E-03   -0.56047E-03  1768   0.705E-01    0.521E+00
DAV:  12    -0.383930177815E+03   -0.39791E-03   -0.47242E-03  1696   0.651E-01    0.391E+00
DAV:  13    -0.383930538778E+03   -0.36096E-03   -0.40157E-03  1720   0.627E-01    0.296E+00
DAV:  14    -0.383930877297E+03   -0.33852E-03   -0.35541E-03  1712   0.613E-01    0.222E+00
DAV:  15    -0.383931163776E+03   -0.28648E-03   -0.29249E-03  1696   0.552E-01
   1 F= -.38393116E+03 E0= -.38393116E+03  d E =-.145778E-11  mag=    -0.0000
```

```
* Integrated atomic properties
# Integrable properties 1 to 4
# Id   cp   ncp   Name  Z   mult     Volume            Pop             Lap          electrons
  1    1    1      O    8   --   8.45505232E+01  9.40799523E+00  1.06619607E-01  7.36976033E+00
  2    2    1      O    8   --   8.45503847E+01  9.40799805E+00  1.06603978E-01  7.36975662E+00
  3    3    1      O    8   --   8.45504861E+01  9.40799496E+00  1.06618975E-01  7.36975992E+00
  4    4    1      O    8   --   8.45504718E+01  9.40800647E+00  1.06610056E-01  7.36975968E+00
  5    5    2      O    8   --   8.14415341E+01  9.33727364E+00 -8.25381269E-01  7.35361672E+00
  6    6    2      O    8   --   8.14415910E+01  9.33726230E+00 -8.25319635E-01  7.35361803E+00
  7    7    2      O    8   --   8.14415519E+01  9.33726000E+00 -8.25305683E-01  7.35361589E+00
  8    8    2      O    8   --   8.14415421E+01  9.33726599E+00 -8.25344886E-01  7.35361598E+00
  9    9    3      O    8   --   8.44391778E+01  9.30936023E+00 -9.92923727E-02  7.35998464E+00
  10   10   3      O    8   --   8.44391901E+01  9.30936970E+00 -9.93176369E-02  7.35998642E+00
  11   11   3      O    8   --   8.44392058E+01  9.30935990E+00 -9.92540795E-02  7.35998731E+00
  12   12   3      O    8   --   8.44392045E+01  9.30936029E+00 -9.92581735E-02  7.35998709E+00
  13   13   4      O    8   --   8.36196716E+01  9.30706417E+00  4.59496608E-02  7.35542789E+00
  14   14   4      O    8   --   8.36195960E+01  9.30705583E+00  4.59684587E-02  7.35542400E+00
  15   15   4      O    8   --   8.36196081E+01  9.30705711E+00  4.59414872E-02  7.35542478E+00
  16   16   4      O    8   --   8.36196703E+01  9.30706243E+00  4.59710915E-02  7.35542697E+00
  17   17   5      O    8   --   9.62459521E+01  9.31482373E+00  2.82534613E-02  7.34906988E+00
  18   18   5      O    8   --   9.62459479E+01  9.31483641E+00  2.81454997E-02  7.34906924E+00
  19   19   5      O    8   --   9.62459456E+01  9.31482599E+00  2.82009173E-02  7.34906936E+00
  20   20   5      O    8   --   9.62458524E+01  9.31483021E+00  2.82282422E-02  7.34906575E+00
  21   21   6      Mn   25  --   6.53285878E+01  2.35790674E+01  2.87228718E-01  1.34548001E+01
  22   22   6      Mn   25  --   6.53285903E+01  2.35790689E+01  2.87230578E-01  1.34547998E+01
  23   23   6      Mn   25  --   6.53285868E+01  2.35790678E+01  2.87228725E-01  1.34547993E+01
  24   24   6      Mn   25  --   6.53285741E+01  2.35790685E+01  2.87230392E-01  1.34547997E+01
  25   25   7      Sb   51  --   6.19884053E+01  4.98242191E+01  7.85764325E-01  1.19969208E+01
  26   26   7      Sb   51  --   6.19889354E+01  4.98243633E+01  7.85973049E-01  1.19969328E+01
  27   27   7      Sb   51  --   6.19883480E+01  4.98242188E+01  7.85784815E-01  1.19969172E+01
  28   28   7      Sb   51  --   6.19892186E+01  4.98243610E+01  7.85913838E-01  1.19969461E+01
  29   29   8      Gd   64  --   9.59823637E+01  5.99717056E+01 -3.29279834E-01  1.57604196E+01
  30   30   8      Gd   64  --   9.59823570E+01  5.99717179E+01 -3.29271026E-01  1.57604155E+01
  31   31   8      Gd   64  --   9.59822889E+01  5.99716320E+01 -3.29214911E-01  1.57604164E+01
  32   32   8      Gd   64  --   9.59824138E+01  5.99715965E+01 -3.29226367E-01  1.57604197E+01
------------------------------------------------------------------------------------------------
  Sum                            2.61438578E+03  7.20206150E+02 -2.91994762E-11  3.12000013E+02
```

The error bar is the root of the sum of the squares of the two changes in each element's mean. It covers the settings and the choice between these two functionals, and not the choice of how to divide space.

| Element | First run (e) | Lighter settings (e) | HSE06 (e) | ± |
| --- | --- | --- | --- | --- |
| Gd | +2.211 | +2.214 | +2.240 | 0.026 |
| Mn | +1.541 | +1.545 | +1.545 | 0.005 |
| Sb | +2.985 | +2.986 | +3.003 | 0.017 |
| O | -1.347 | -1.349 | -1.358 | 0.009 |

Hirshfeld's rule divides space otherwise. It shares the density at each point among the atoms in proportion to their free, neutral densities, and usually gives smaller charges. Here it was applied to the smooth valence density of the first run.

```
* Integrated atomic properties
# Integrable properties 1 to 4
# Id   cp   ncp   Name  Z   mult     Volume            Pop             Lap          electrons
  1    1    1      O    8   --   4.97814729E+01  8.28107298E+00 -2.74472671E+00  6.30154915E+00
  2    2    1      O    8   --   4.97814729E+01  8.28107885E+00 -2.74472712E+00  6.30155238E+00
  3    3    1      O    8   --   4.97814729E+01  8.28107880E+00 -2.74472772E+00  6.30155234E+00
  4    4    1      O    8   --   4.97814729E+01  8.28108254E+00 -2.74473023E+00  6.30155183E+00
  5    5    2      O    8   --   4.98231711E+01  8.32985931E+00 -2.70211013E+00  6.32602870E+00
  6    6    2      O    8   --   4.98231711E+01  8.32984952E+00 -2.70210225E+00  6.32603078E+00
  7    7    2      O    8   --   4.98231711E+01  8.32984816E+00 -2.70210345E+00  6.32602996E+00
  8    8    2      O    8   --   4.98231711E+01  8.32986089E+00 -2.70210924E+00  6.32602905E+00
  9    9    3      O    8   --   5.11750925E+01  8.32065829E+00 -2.69648569E+00  6.33602797E+00
  10   10   3      O    8   --   5.11750925E+01  8.32065339E+00 -2.69648603E+00  6.33602799E+00
  11   11   3      O    8   --   5.11750925E+01  8.32065319E+00 -2.69648456E+00  6.33602984E+00
  12   12   3      O    8   --   5.11750925E+01  8.32065241E+00 -2.69648440E+00  6.33602829E+00
  13   13   4      O    8   --   4.96689656E+01  8.28462257E+00 -2.82463753E+00  6.27692944E+00
  14   14   4      O    8   --   4.96689656E+01  8.28462536E+00 -2.82464004E+00  6.27692876E+00
  15   15   4      O    8   --   4.96689656E+01  8.28462156E+00 -2.82463930E+00  6.27692776E+00
  16   16   4      O    8   --   4.96689656E+01  8.28462657E+00 -2.82464054E+00  6.27693056E+00
  17   17   5      O    8   --   5.44728719E+01  8.33047395E+00 -2.68410954E+00  6.31286517E+00
  18   18   5      O    8   --   5.44728719E+01  8.33045969E+00 -2.68410307E+00  6.31286461E+00
  19   19   5      O    8   --   5.44728719E+01  8.33046685E+00 -2.68410809E+00  6.31286289E+00
  20   20   5      O    8   --   5.44728719E+01  8.33046202E+00 -2.68410515E+00  6.31286328E+00
  21   21   6      Mn   25  --   1.11469802E+02  2.48183517E+01  3.12230098E+00  1.46684937E+01
  22   22   6      Mn   25  --   1.11469802E+02  2.48183554E+01  3.12230337E+00  1.46684930E+01
  23   23   6      Mn   25  --   1.11469802E+02  2.48183567E+01  3.12229641E+00  1.46684921E+01
  24   24   6      Mn   25  --   1.11469802E+02  2.48183524E+01  3.12229418E+00  1.46684928E+01
  25   25   7      Sb   51  --   1.24662110E+02  4.94131665E+01  5.24990484E+00  1.42883369E+01
  26   26   7      Sb   51  --   1.24662110E+02  4.94131631E+01  5.24990796E+00  1.42883383E+01
  27   27   7      Sb   51  --   1.24662110E+02  4.94131683E+01  5.24990154E+00  1.42883383E+01
  28   28   7      Sb   51  --   1.24662110E+02  4.94131660E+01  5.24990619E+00  1.42883370E+01
  29   29   8      Gd   64  --   1.62542958E+02  6.20946869E+01  5.27986780E+00  1.74897707E+01
  30   30   8      Gd   64  --   1.62542958E+02  6.20946786E+01  5.27986327E+00  1.74897706E+01
  31   31   8      Gd   64  --   1.62542958E+02  6.20946934E+01  5.27984958E+00  1.74897627E+01
  32   32   8      Gd   64  --   1.62542958E+02  6.20946988E+01  5.27986466E+00  1.74897633E+01
------------------------------------------------------------------------------------------------
  Sum                            2.61438578E+03  7.11491545E+02  6.58610944E-11  3.12000000E+02
```

critic2 took 11.4 s, reading the grids included, with 16 threads (AMD EPYC).

| Element | Valence | Mean N | Hirshfeld charge (e) | Bader charge (e) |
| --- | --- | --- | --- | --- |
| Gd | 18 | 17.490 | +0.510 | +2.211 |
| Mn | 15 | 14.668 | +0.332 | +1.541 |
| Sb | 15 | 14.288 | +0.712 | +2.985 |
| O | 6 | 6.311 | -0.311 | -1.347 |

The nominal charges are oxidation states that were assumed with the composition, and not calculated, so they need not be this structure's. Against them the mean Bader charges are Gd +2.21 for +3 (74%), Mn +1.54 for +2 (77%), Sb +2.98 for +5 (60%) and O -1.35 for -2 (67%).

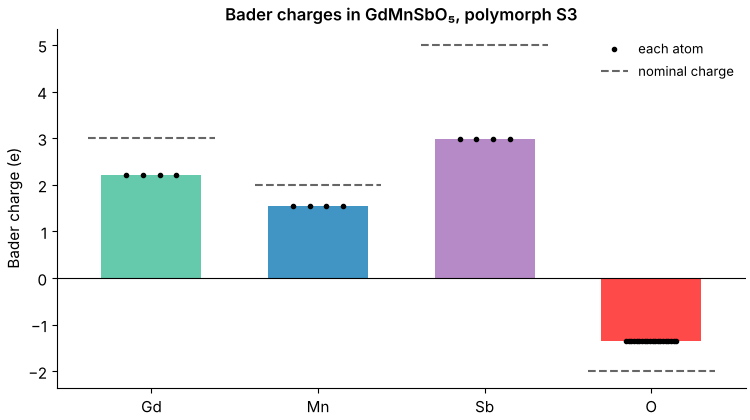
The Bader charge of each atom (dots) and each element's mean (bars), with the assumed nominal charges (dashed).

Neighbours are pairs with no third atom in the sphere that they span, and within 1.2 times either atom's nearest distance, with each distance scaled by the two covalent radii. A contact with under a fifth of the density of the densest one between the same elements is left out, as is one whose line dips twice. Along each pair's straight line the density of all electrons was interpolated, and its least value found. That lies close to the bond critical point of an unbent bond. It is low where closed shells touch, and higher where electrons are shared. Its place divides the distance into two radii.

| Pair | Distance (Å) | In the cell | Least density (e/Å³) | First radius (Å) | Second radius (Å) |
| --- | --- | --- | --- | --- | --- |
| Sb–O3 | 1.952 | 4 | 0.906 | 1.00 | 0.96 |
| Sb–O5 | 1.966 | 4 | 0.881 | 1.00 | 0.96 |
| Sb–O1 | 1.973 | 4 | 0.869 | 1.01 | 0.97 |
| Sb–O2 | 1.973 | 4 | 0.875 | 1.01 | 0.97 |
| Sb–O4 | 2.069 | 4 | 0.690 | 1.06 | 1.01 |
| Sb–O4 | 2.119 | 4 | 0.615 | 1.06 | 1.06 |
| Mn–O1 | 2.120 | 4 | 0.435 | 1.04 | 1.08 |
| Mn–O2 | 2.127 | 4 | 0.436 | 1.04 | 1.08 |
| Mn–O5 | 2.157 | 4 | 0.394 | 1.06 | 1.10 |
| Mn–O4 | 2.162 | 4 | 0.397 | 1.06 | 1.10 |
| Mn–O1 | 2.185 | 4 | 0.382 | 1.07 | 1.11 |
| Mn–O3 | 2.290 | 4 | 0.305 | 1.12 | 1.17 |
| Gd–O3 | 2.296 | 4 | 0.442 | 1.22 | 1.08 |
| Gd–O2 | 2.307 | 4 | 0.447 | 1.22 | 1.08 |
| Gd–O5 | 2.310 | 4 | 0.437 | 1.22 | 1.09 |
| Gd–O1 | 2.371 | 4 | 0.383 | 1.26 | 1.11 |
| Gd–O2 | 2.468 | 4 | 0.300 | 1.31 | 1.16 |
| Gd–O3 | 2.505 | 4 | 0.287 | 1.30 | 1.20 |
| Gd–O4 | 2.510 | 4 | 0.279 | 1.31 | 1.20 |

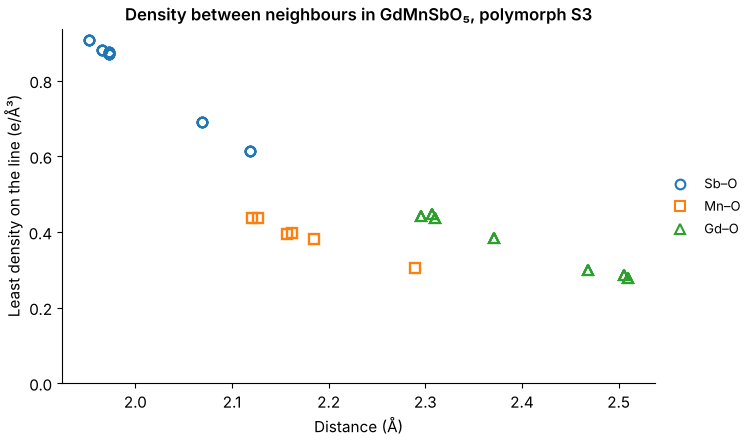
The least electron density on the straight line between each pair of neighbours, against their distance.

This is the density in e/Å³ along the densest contact of each pair of elements, against the share of the way from the first atom to the second.

| Share | Sb–O, 1.95 Å | Mn–O, 2.13 Å | Gd–O, 2.31 Å |
| --- | --- | --- | --- |
| 0.15 | 38 | 20.6 | 50.7 |
| 0.20 | 25.1 | 12.4 | 14.7 |
| 0.25 | 13.8 | 6.14 | 6.12 |
| 0.30 | 6.51 | 2.86 | 3.37 |
| 0.35 | 3.05 | 1.37 | 1.92 |
| 0.40 | 1.61 | 0.726 | 1.07 |
| 0.45 | 1.06 | 0.483 | 0.653 |
| 0.50 | 0.909 | 0.438 | 0.473 |
| 0.55 | 0.958 | 0.515 | 0.457 |
| 0.60 | 1.18 | 0.711 | 0.574 |
| 0.65 | 1.59 | 1.08 | 0.848 |
| 0.70 | 2.23 | 1.7 | 1.37 |
| 0.75 | 3.2 | 2.7 | 2.26 |
| 0.80 | 4.54 | 4.23 | 3.72 |
| 0.85 | 6.23 | 6.25 | 5.8 |

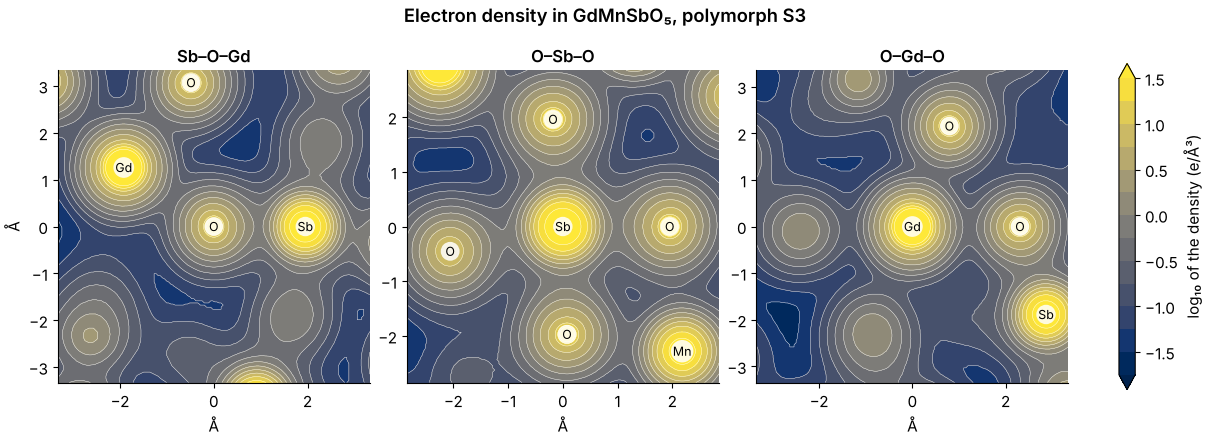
The density of all electrons in planes through Sb–O–Gd, O–Sb–O and O–Gd–O, with contours a quarter of a decade apart. Atoms within 0.35 Å of a plane are labelled.

The electron localisation function, ELF, is near 1 where electrons pair, 0.5 in a uniform gas, and near 0 between closed shells. It was found from the smooth valence orbitals, as the mean of the two spins', on a grid of 32×48×64 points, so it is only qualitative near a nucleus, and means nothing inside the cores. These are its values along the same lines.

| Share | Sb–O | Mn–O | Gd–O |
| --- | --- | --- | --- |
| 0.25 | 0.05 | 0.70 | 0.81 |
| 0.30 | 0.12 | 0.57 | 0.80 |
| 0.35 | 0.21 | 0.35 | 0.73 |
| 0.40 | 0.28 | 0.16 | 0.56 |
| 0.45 | 0.33 | 0.10 | 0.29 |
| 0.50 | 0.39 | 0.18 | 0.15 |
| 0.55 | 0.52 | 0.40 | 0.20 |
| 0.60 | 0.68 | 0.63 | 0.44 |
| 0.65 | 0.78 | 0.79 | 0.72 |
| 0.70 | 0.81 | 0.85 | 0.84 |
| 0.75 | 0.78 | 0.85 | 0.86 |

| Pair | Mean ELF where the density is least |
| --- | --- |
| Sb–O | 0.39 |
| Mn–O | 0.15 |
| Gd–O | 0.13 |

Its maxima above 0.6 that lie over 0.45 Å from every nucleus mark bonding pairs, lone pairs, or the closed outer shell of an anion or a cation. One this close to a heavy atom can lie inside its core. In a void with almost no density the function is unreliable. Those over 0.5 Å beyond the nearest atom's covalent radius aren't listed. This is the highest beside each site.

| Nearest site | ELF | Fractional position | Distance (Å) | Next nearest | Its distance (Å) |
| --- | --- | --- | --- | --- | --- |
| O4 | 0.87 | 0.250 0.188 0.891 | 0.66 | Gd | 1.85 |
| O5 | 0.87 | 0.688 0.708 0.266 | 0.60 | Gd | 1.92 |
| O3 | 0.87 | 0.312 0.583 0.844 | 0.60 | Gd | 1.86 |
| O2 | 0.86 | 0.375 0.583 0.641 | 0.58 | Gd | 1.82 |
| O1 | 0.86 | 0.250 0.833 0.109 | 0.56 | Gd | 1.82 |
| Gd | 0.83 | 0.969 0.750 0.297 | 0.67 | O5 | 1.91 |
| Mn | 0.72 | 0.000 0.479 0.562 | 0.46 | O4 | 1.77 |

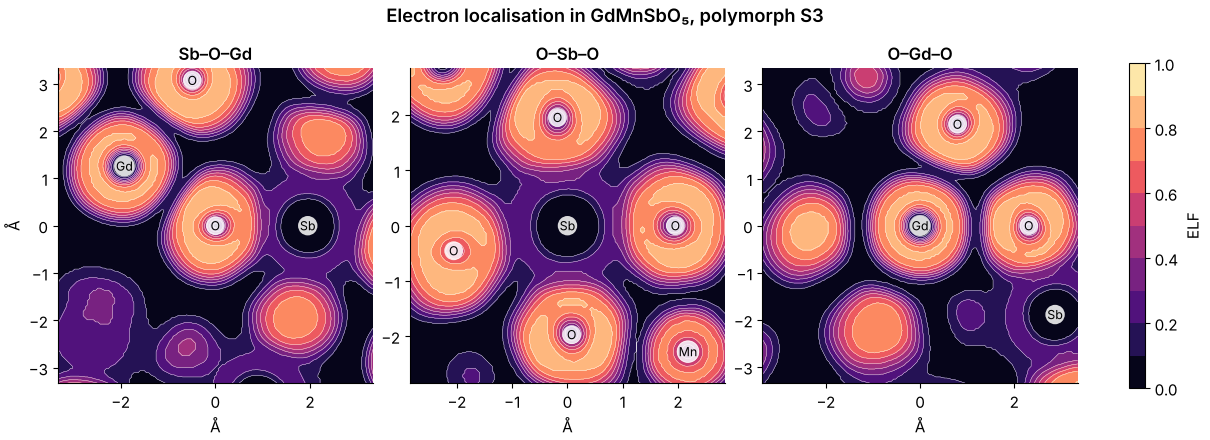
The electron localisation function of the valence electrons in planes through Sb–O–Gd, O–Sb–O and O–Gd–O. Atoms within 0.35 Å of a plane are labelled, and values inside their cores mean nothing. Any specks or ragged edges where the density is low are numerical noise.

VASP averages an electron's electrostatic energy in the smooth density over a small sphere round each nucleus. Between atoms of one element, a lower energy tends to bind the core electrons more tightly. It isn't a core level, which also feels exchange and correlation, and the true shape of the atom's own shells inside its sphere. So calculated core levels can split by more or less. These are VASP's values in eV, with the atoms in order of atomic number.

```
 average (electrostatic) potential at core
       1-117.3277       2-117.3278       3-117.3278       4-117.3278       5-117.1743
       6-117.1742       7-117.1742       8-117.1743       9-116.9555      10-116.9554
      11-116.9554      12-116.9554      13-117.9139      14-117.9139      15-117.9139
      16-117.9139      17-117.3685      18-117.3684      19-117.3684      20-117.3684
      21 -91.0039      22 -91.0039      23 -91.0039      24 -91.0038      25 -86.6239
      26 -86.6238      27 -86.6239      28 -86.6239      29 -83.9182      30 -83.9183
      31 -83.9183      32 -83.9184
```

| Site | Energy at the core (eV) | Below the element's mean (eV) | Madelung potential of the Bader charges (V) | Of the nominal charges (V) |
| --- | --- | --- | --- | --- |
| Gd | -83.918 | 0.00 | -21.89 | -30.74 |
| Mn | -91.004 | 0.00 | -18.63 | -25.62 |
| Sb | -86.624 | 0.00 | -31.63 | -50.70 |
| O1 | -117.328 | -0.02 | +15.76 | +23.01 |
| O2 | -117.174 | -0.17 | +15.64 | +23.34 |
| O3 | -116.955 | -0.39 | +15.36 | +22.97 |
| O4 | -117.914 | +0.57 | +16.66 | +26.27 |
| O5 | -117.368 | +0.02 | +15.32 | +23.01 |

The Madelung potentials are Ewald sums over point charges at the other nuclei. A higher one binds electrons more tightly, but it leaves out the atom's own charge and the shapes of its neighbours, so it need not follow small shifts. Their energy, E = ½ Σ qV, is -17.35 eV per atom with the Bader charges and -39.64 with the nominal ones.

## Thermal expansion and heat capacity of polymorph S3

The phonons here are calculated in the learned interatomic potential that was used for the structure search.

A harmonic crystal doesn't expand. A real one does because its frequencies change with strain, so that straining it can lower the phonons' free energy at the cost of some elastic energy. Two routes are taken. The first expands to first order about the static structure, which gives every direction. The second finds the least of the free energy over several volumes, which also gives the bulk modulus against temperature, but it keeps the static shape of the cell at each volume. Neither includes the change of frequency that the phonons' own amplitudes bring.

### Polymorph S3

The structure (P2_12_12_1, 32 atoms) was taken from DFT and relaxed again in the learned potential, since phonons need a structure at rest in the forces that are used. Its volume went from 12.107 to 12.010 Å³ per atom, a change of −0.8%, and the furthest that an atom moved within the cell was 0.034 Å. The conventional cell is then a = 5.193, b = 7.272 and c = 10.177 Å, with α = 90.0°, β = 90.0° and γ = 90.0°.

The force constants come from moving each of the 32 atoms of the primitive cell by ±0.02 Å along three axes, in a supercell of 3424 atoms whose shortest repeat is 35.4 Å. On a mesh of 12×8×6 wave vectors, which avoids Γ, the frequencies reach 21.99 THz and average 10.51 THz. The lowest is 0.46 THz, so none is imaginary.

The mesh's modes are spread as follows, per atom of the crystal. Each mode is divided among the elements by their shares of its kinetic energy.

| Frequency (THz) | All | O | Mn | Sb | Gd |
| --- | --- | --- | --- | --- | --- |
| 0.00 to 0.73 | 0.0009 | 0.0002 | 0.0001 | 0.0003 | 0.0003 |
| 0.73 to 1.47 | 0.0093 | 0.0016 | 0.0012 | 0.0026 | 0.0039 |
| 1.47 to 2.20 | 0.0770 | 0.0139 | 0.0059 | 0.0105 | 0.0467 |
| 2.20 to 2.93 | 0.1081 | 0.0155 | 0.0096 | 0.0159 | 0.0670 |
| 2.93 to 3.66 | 0.1471 | 0.0195 | 0.0172 | 0.0258 | 0.0847 |
| 3.66 to 4.40 | 0.1735 | 0.0263 | 0.0424 | 0.0490 | 0.0558 |
| 4.40 to 5.13 | 0.1711 | 0.0247 | 0.0642 | 0.0412 | 0.0411 |
| 5.13 to 5.86 | 0.1385 | 0.0357 | 0.0497 | 0.0324 | 0.0207 |
| 5.86 to 6.60 | 0.1123 | 0.0403 | 0.0304 | 0.0288 | 0.0128 |
| 6.60 to 7.33 | 0.1798 | 0.0595 | 0.0571 | 0.0437 | 0.0195 |
| 7.33 to 8.06 | 0.1302 | 0.0443 | 0.0508 | 0.0255 | 0.0096 |
| 8.06 to 8.80 | 0.1272 | 0.1024 | 0.0129 | 0.0088 | 0.0030 |
| 8.80 to 9.53 | 0.0951 | 0.0797 | 0.0078 | 0.0065 | 0.0011 |
| 9.53 to 10.26 | 0.1044 | 0.0836 | 0.0067 | 0.0133 | 0.0008 |
| 10.26 to 10.99 | 0.1131 | 0.0937 | 0.0050 | 0.0134 | 0.0011 |
| 10.99 to 11.73 | 0.1484 | 0.1337 | 0.0029 | 0.0106 | 0.0012 |
| 11.73 to 12.46 | 0.1085 | 0.1010 | 0.0019 | 0.0047 | 0.0009 |
| 12.46 to 13.19 | 0.1175 | 0.1087 | 0.0024 | 0.0054 | 0.0010 |
| 13.19 to 13.93 | 0.0707 | 0.0669 | 0.0013 | 0.0020 | 0.0005 |
| 13.93 to 14.66 | 0.1120 | 0.1065 | 0.0017 | 0.0029 | 0.0009 |
| 14.66 to 15.39 | 0.0755 | 0.0706 | 0.0013 | 0.0030 | 0.0006 |
| 15.39 to 16.12 | 0.0548 | 0.0519 | 0.0008 | 0.0016 | 0.0005 |
| 16.12 to 16.86 | 0.0332 | 0.0324 | 0.0002 | 0.0005 | 0.0001 |
| 16.86 to 17.59 | 0.0918 | 0.0900 | 0.0004 | 0.0013 | 0.0001 |
| 17.59 to 18.32 | 0.0477 | 0.0460 | 0.0001 | 0.0016 | 0.0001 |
| 18.32 to 19.06 | 0.0764 | 0.0729 | 0.0002 | 0.0032 | 0.0001 |
| 19.06 to 19.79 | 0.1194 | 0.1101 | 0.0001 | 0.0091 | 0.0001 |
| 19.79 to 20.52 | 0.0827 | 0.0775 | 0.0002 | 0.0048 | 0.0001 |
| 20.52 to 21.26 | 0.0488 | 0.0453 | 0.0002 | 0.0032 | 0.0001 |
| 21.26 to 21.99 | 0.1250 | 0.1209 | 0.0004 | 0.0033 | 0.0004 |

#### Heat capacity and entropy

With x = hν/kT, a mode adds k·x²eˣ/(eˣ − 1)² to the heat capacity, k[x/(eˣ − 1) − ln(1 − e⁻ˣ)] to the entropy, and hν/2 + kT ln(1 − e⁻ˣ) to the free energy. These are averaged over the mesh, and given per atom. The mean square frequency is 144.27 THz², which corresponds to a Debye temperature of (h/k)·√(5⟨ν²⟩/3) = 744 K.

| T (K) | Free energy (meV) | Energy (meV) | Entropy (k) | Cv (k) | Cv (J/(g K)) |
| --- | --- | --- | --- | --- | --- |
| 0 | 65.18 | 65.18 | 0.0000 | 0.0000 | 0.0000 |
| 30 | 65.16 | 65.26 | 0.0391 | 0.1175 | 0.0189 |
| 40 | 65.10 | 65.40 | 0.0874 | 0.2267 | 0.0364 |
| 50 | 65.00 | 65.65 | 0.1510 | 0.3486 | 0.0560 |
| 75 | 64.47 | 66.74 | 0.3518 | 0.6621 | 0.1064 |
| 100 | 63.46 | 68.49 | 0.5834 | 0.9580 | 0.1539 |
| 125 | 61.95 | 70.85 | 0.8264 | 1.2254 | 0.1969 |
| 150 | 59.90 | 73.75 | 1.0712 | 1.4617 | 0.2349 |
| 200 | 54.25 | 80.91 | 1.5468 | 1.8434 | 0.2962 |
| 250 | 46.62 | 89.48 | 1.9896 | 2.1205 | 0.3407 |
| 300 | 37.16 | 99.07 | 2.3948 | 2.3191 | 0.3727 |
| 350 | 26.04 | 109.39 | 2.7636 | 2.4624 | 0.3957 |
| 400 | 13.39 | 120.24 | 3.0996 | 2.5674 | 0.4126 |
| 450 | −0.63 | 131.47 | 3.4068 | 2.6458 | 0.4252 |
| 500 | −15.93 | 143.01 | 3.6888 | 2.7055 | 0.4347 |
| 600 | −49.93 | 166.71 | 4.1899 | 2.7881 | 0.4480 |
| 700 | −87.95 | 190.98 | 4.6240 | 2.8409 | 0.4565 |
| 800 | −129.47 | 215.62 | 5.0058 | 2.8764 | 0.4622 |
| 900 | −174.10 | 240.52 | 5.3461 | 2.9013 | 0.4662 |
| 1000 | −221.51 | 265.60 | 5.6528 | 2.9195 | 0.4691 |

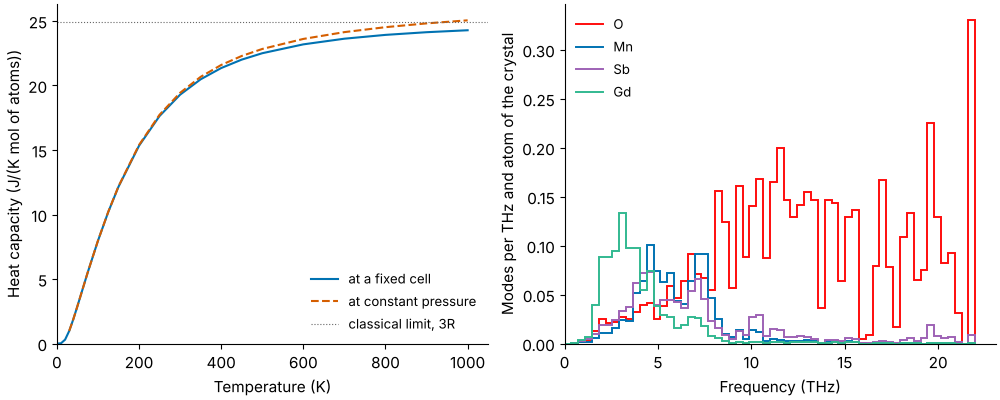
The lattice's heat capacity in S3 (left), and the density of the phonons from which it comes, divided among the elements by their shares of each mode's kinetic energy (right).

#### Stiffness

The cell was strained by ±0.6% in each of the six Voigt directions, with shears as engineering strains, and its atoms were relaxed each time. x, y and z are the Cartesian axes in which the conventional cell's unit vectors are a = (1.000, 0.000, 0.000), b = (0.000, 1.000, 0.000), c = (0.000, 0.000, 1.000). Stresses are in GPa, and positive in tension.

| Strain | xx | yy | zz | yz | xz | xy | Energy (meV/atom) | Largest shift (Å) |
| --- | --- | --- | --- | --- | --- | --- | --- | --- |
| +xx | 1.530 | 0.626 | 0.751 | 0.000 | 0.000 | 0.000 | 0.348 | 0.008 |
| −xx | −1.551 | −0.654 | −0.782 | 0.000 | 0.000 | 0.000 | 0.351 | 0.008 |
| +yy | 0.628 | 1.637 | 0.681 | 0.000 | 0.000 | 0.000 | 0.374 | 0.007 |
| −yy | −0.652 | −1.704 | −0.710 | 0.000 | 0.000 | 0.000 | 0.384 | 0.007 |
| +zz | 0.750 | 0.682 | 1.677 | 0.000 | 0.000 | 0.000 | 0.383 | 0.007 |
| −zz | −0.784 | −0.712 | −1.758 | 0.000 | 0.000 | 0.000 | 0.395 | 0.007 |
| +yz | −0.003 | −0.005 | −0.005 | 0.507 | 0.000 | 0.000 | 0.117 | 0.005 |
| −yz | −0.003 | −0.005 | −0.005 | −0.507 | 0.000 | 0.000 | 0.117 | 0.005 |
| +xz | −0.003 | −0.003 | 0.000 | 0.000 | 0.553 | 0.000 | 0.128 | 0.005 |
| −xz | −0.004 | −0.003 | 0.000 | 0.000 | −0.553 | 0.000 | 0.128 | 0.005 |
| +xy | −0.004 | −0.003 | −0.004 | 0.000 | 0.000 | 0.522 | 0.117 | 0.009 |
| −xy | −0.004 | −0.003 | −0.003 | 0.000 | 0.000 | −0.522 | 0.117 | 0.008 |

Each column of the stiffness is the difference between two such stresses over 0.012. So C₁₁ = (1.530 − (−1.551))/0.012 = 256.7 GPa. Making the matrix symmetric and giving it the relaxed structure's symmetry changes no entry by more than 0.2 GPa.

| C (GPa) | xx | yy | zz | yz | xz | xy |
| --- | --- | --- | --- | --- | --- | --- |
| xx | 256.7 | 106.7 | 127.8 | 0.0 | 0.0 | 0.0 |
| yy | 106.7 | 278.4 | 116.0 | 0.0 | 0.0 | 0.0 |
| zz | 127.8 | 116.0 | 286.3 | 0.0 | 0.0 | 0.0 |
| yz | 0.0 | 0.0 | 0.0 | 84.5 | 0.0 | 0.0 |
| xz | 0.0 | 0.0 | 0.0 | 0.0 | 92.2 | 0.0 |
| xy | 0.0 | 0.0 | 0.0 | 0.0 | 0.0 | 86.9 |

Its least eigenvalue is 84.5 GPa, so it resists every strain. Its inverse is the compliance S, and one over the sum of S's upper left nine entries is the static bulk modulus under even pressure, 168.5 GPa.

#### Grüneisen parameters

The force constants were calculated again in each of the twelve strained cells. A mode with eigenvector e and angular frequency ω then has γᵢ = −⟨e|∂D/∂εᵢ|e⟩/(2ω²) = −∂ln ω/∂εᵢ, where D is the dynamical matrix, and its volume parameter is the mean of γ along x, y and z. The optical modes at Γ are these. Each tensor is given the relaxed structure's symmetry, since a supercell can have less. Modes within 0.005 THz share their mean. No separate long-range electric term is added to the phonons, so the splitting of longitudinal from transverse optical modes is missing at Γ and rough near it.

| Mode | THz | Mostly | γ xx | γ yy | γ zz | γ volume |
| --- | --- | --- | --- | --- | --- | --- |
| 4 | 2.45 | Gd 58% | −0.28 | −0.70 | 0.30 | −0.23 |
| 5 | 2.58 | Gd 90% | 1.64 | 1.31 | 3.19 | 2.05 |
| 6 | 2.67 | Gd 65% | 1.80 | 1.39 | −0.30 | 0.96 |
| 7 | 2.85 | Gd 67% | 2.16 | −0.12 | 1.47 | 1.17 |
| 8 | 3.04 | Gd 46% | −0.62 | 0.17 | 1.43 | 0.33 |
| 9 | 3.11 | Sb 38% | 0.86 | 0.87 | 0.94 | 0.89 |
| 10 | 3.44 | Gd 75% | 2.08 | 1.66 | 1.97 | 1.91 |
| 11 | 3.48 | Gd 67% | 1.85 | 0.81 | 1.51 | 1.39 |
| 12 | 3.53 | Gd 35% | 0.94 | 1.04 | 0.82 | 0.93 |
| 13 | 3.83 | Gd 59% | 1.33 | 1.92 | 2.14 | 1.80 |
| 14 | 3.95 | Gd 63% | 1.23 | 1.89 | 1.08 | 1.40 |
| 15 | 4.03 | O 41% | 1.71 | −0.24 | 0.96 | 0.81 |
| 16 | 4.41 | Sb 45% | 0.89 | 0.90 | 0.91 | 0.90 |
| 17 | 4.59 | Gd 29% | 0.49 | 0.36 | 1.47 | 0.77 |
| 18 | 4.64 | Gd 50% | 0.76 | 2.25 | 0.95 | 1.32 |
| 19 | 4.82 | Mn 34% | 1.31 | 1.18 | 1.05 | 1.18 |
| 20 | 4.86 | Mn 61% | 1.25 | 0.70 | 2.86 | 1.60 |
| 21 | 4.86 | Mn 50% | 1.25 | 0.70 | 2.86 | 1.60 |
| 22 | 4.97 | Mn 56% | 1.19 | 1.12 | 1.15 | 1.15 |
| 23 | 5.20 | Gd 51% | 0.72 | 1.19 | 1.24 | 1.05 |
| 24 | 5.48 | Sb 52% | 1.94 | 1.10 | 3.58 | 2.21 |
| 25 | 5.61 | Mn 40% | 1.56 | 0.62 | 1.74 | 1.30 |
| 26 | 5.71 | O 64% | 0.88 | 0.53 | 0.38 | 0.60 |
| 27 | 5.72 | Gd 46% | 1.89 | 1.96 | 2.59 | 2.15 |
| 28 | 5.78 | Mn 30% | 1.81 | 0.64 | 1.40 | 1.28 |
| 29 | 6.43 | Mn 44% | 1.95 | 0.59 | 4.99 | 2.51 |
| 30 | 6.53 | Mn 40% | 1.84 | 0.72 | 2.53 | 1.70 |
| 31 | 6.71 | O 59% | 0.77 | 1.47 | −0.13 | 0.70 |
| 32 | 6.77 | Sb 40% | 1.73 | 1.25 | 2.59 | 1.86 |
| 33 | 6.82 | Mn 51% | 1.53 | 1.22 | 1.56 | 1.44 |
| 34 | 7.05 | O 32% | 1.12 | 1.50 | 1.88 | 1.50 |
| 35 | 7.27 | Mn 43% | 1.58 | 1.00 | 1.47 | 1.35 |
| 36 | 7.29 | Mn 61% | 1.50 | 1.24 | 1.19 | 1.31 |
| 37 | 7.43 | Mn 35% | 1.87 | 2.39 | 1.29 | 1.85 |
| 38 | 7.52 | O 84% | 1.09 | 1.63 | 1.26 | 1.33 |
| 39 | 7.86 | O 35% | 1.41 | 1.61 | 1.09 | 1.37 |
| 40 | 8.21 | O 43% | 1.62 | 1.57 | 1.72 | 1.64 |
| 41 | 8.38 | O 85% | 0.86 | 1.26 | 1.16 | 1.10 |
| 42 | 8.53 | O 54% | 1.49 | 1.44 | 1.37 | 1.43 |
| 43 | 8.53 | O 80% | 1.49 | 1.44 | 1.37 | 1.43 |
| 44 | 8.72 | O 95% | 1.77 | 0.91 | 1.73 | 1.47 |
| 45 | 8.85 | O 88% | 1.72 | 1.29 | 2.74 | 1.92 |
| 46 | 9.54 | O 81% | 1.33 | 1.78 | 1.94 | 1.69 |
| 47 | 9.59 | O 92% | 1.69 | 1.10 | 1.78 | 1.52 |
| 48 | 9.61 | O 90% | 1.27 | 1.03 | 2.32 | 1.54 |
| 49 | 9.73 | O 80% | 1.28 | 1.15 | 2.15 | 1.52 |
| 50 | 9.82 | O 80% | 1.32 | 1.57 | 1.11 | 1.33 |
| 51 | 10.27 | O 67% | 1.20 | 1.09 | 1.20 | 1.16 |
| 52 | 10.53 | O 55% | 0.43 | 0.86 | 0.85 | 0.71 |
| 53 | 10.55 | O 90% | 0.92 | 1.24 | 1.85 | 1.34 |
| 54 | 10.58 | O 96% | 1.28 | 2.17 | 2.10 | 1.85 |
| 55 | 11.05 | O 92% | 2.09 | 1.69 | 1.35 | 1.71 |
| 56 | 11.35 | O 91% | 1.74 | 1.60 | 1.38 | 1.57 |
| 57 | 11.40 | O 96% | 2.05 | 1.24 | 2.15 | 1.81 |
| 58 | 11.47 | O 70% | 1.29 | 0.45 | 0.93 | 0.89 |
| 59 | 11.56 | O 93% | 2.35 | 1.27 | 1.27 | 1.63 |
| 60 | 11.67 | O 94% | 1.49 | 0.88 | 1.60 | 1.32 |
| 61 | 11.90 | O 92% | 1.23 | 1.03 | 1.51 | 1.26 |
| 62 | 12.04 | O 95% | 2.06 | 1.23 | 1.17 | 1.49 |
| 63 | 12.25 | O 90% | 1.11 | 1.18 | 1.17 | 1.15 |
| 64 | 12.68 | O 92% | 1.84 | 1.29 | 1.54 | 1.55 |
| 65 | 12.78 | O 95% | 1.22 | 1.39 | 0.64 | 1.09 |
| 66 | 12.81 | O 93% | 1.33 | 1.84 | 0.79 | 1.32 |
| 67 | 13.12 | O 93% | 1.58 | 2.12 | 0.88 | 1.53 |
| 68 | 13.23 | O 94% | 1.27 | 1.56 | 1.16 | 1.33 |
| 69 | 13.36 | O 96% | 1.16 | 0.77 | 1.32 | 1.08 |
| 70 | 14.15 | O 94% | 1.00 | 0.35 | 1.46 | 0.94 |
| 71 | 14.18 | O 98% | 1.45 | 0.93 | 1.42 | 1.27 |
| 72 | 14.20 | O 90% | 1.69 | 0.62 | 1.11 | 1.14 |
| 73 | 14.98 | O 97% | 1.55 | 1.09 | 0.91 | 1.19 |
| 74 | 15.27 | O 97% | 1.37 | 1.20 | 0.90 | 1.16 |
| 75 | 15.48 | O 98% | 1.42 | 1.13 | 1.24 | 1.26 |
| 76 | 15.74 | O 99% | 1.08 | 1.31 | 0.84 | 1.08 |
| 77 | 16.41 | O 96% | 1.73 | 2.42 | 0.61 | 1.59 |
| 78 | 16.70 | O 99% | 1.55 | 1.54 | 1.40 | 1.50 |
| 79 | 16.71 | O 97% | 1.87 | 2.26 | 0.55 | 1.56 |
| 80 | 17.33 | O 98% | 1.21 | 1.69 | 1.44 | 1.45 |
| 81 | 17.70 | O 97% | 1.07 | 1.13 | 1.64 | 1.28 |
| 82 | 18.47 | O 95% | 1.39 | 1.78 | 1.01 | 1.39 |
| 83 | 18.67 | O 94% | 0.66 | 1.36 | 1.59 | 1.20 |
| 84 | 18.87 | O 96% | 1.44 | 1.43 | 1.11 | 1.32 |
| 85 | 19.18 | O 94% | 1.24 | 1.13 | 1.38 | 1.25 |
| 86 | 19.41 | O 92% | 0.87 | 0.79 | 2.06 | 1.24 |
| 87 | 19.71 | O 94% | 1.17 | 1.20 | 1.29 | 1.22 |
| 88 | 19.78 | O 94% | 1.06 | 1.52 | 1.09 | 1.22 |
| 89 | 19.79 | O 95% | 1.06 | 1.52 | 1.09 | 1.22 |
| 90 | 19.95 | O 91% | 0.79 | 0.61 | 1.98 | 1.13 |
| 91 | 20.12 | O 94% | 1.17 | 1.51 | 1.04 | 1.24 |
| 92 | 20.97 | O 92% | 0.75 | 0.96 | 1.71 | 1.14 |
| 93 | 21.71 | O 96% | 1.22 | 1.02 | 0.84 | 1.03 |
| 94 | 21.74 | O 96% | 1.15 | 1.07 | 0.81 | 1.01 |
| 95 | 21.83 | O 97% | 1.01 | 0.93 | 1.16 | 1.03 |
| 96 | 21.85 | O 99% | 1.13 | 1.19 | 0.99 | 1.10 |

Over the whole mesh, with the branches numbered by frequency at each wave vector:

| Branch | Range (THz) | Mean γ | Its standard deviation | Heat capacity at 300 K (k) | Mostly |
| --- | --- | --- | --- | --- | --- |
| 1 | 0.46 to 2.05 | −0.57 | 1.24 | 0.994 | Gd 58% |
| 2 | 0.50 to 2.12 | −0.21 | 1.04 | 0.993 | Gd 58% |
| 3 | 0.89 to 2.53 | 0.13 | 0.67 | 0.990 | Gd 62% |
| 4 | 1.87 to 2.68 | 0.36 | 0.46 | 0.989 | Gd 63% |
| 5 | 2.31 to 2.92 | 0.92 | 0.36 | 0.985 | Gd 61% |
| 6 | 2.51 to 2.95 | 1.07 | 0.26 | 0.984 | Gd 61% |
| 7 | 2.78 to 3.13 | 1.08 | 0.20 | 0.981 | Gd 61% |
| 8 | 2.93 to 3.18 | 1.08 | 0.18 | 0.980 | Gd 63% |
| 9 | 3.11 to 3.52 | 1.12 | 0.18 | 0.978 | Gd 57% |
| 10 | 3.17 to 3.61 | 1.14 | 0.19 | 0.976 | Gd 59% |
| 11 | 3.37 to 3.83 | 1.14 | 0.20 | 0.972 | Gd 49% |
| 12 | 3.50 to 3.85 | 1.25 | 0.24 | 0.971 | Gd 49% |
| 13 | 3.67 to 4.11 | 1.19 | 0.21 | 0.969 | Gd 36% |
| 14 | 3.81 to 4.15 | 1.15 | 0.21 | 0.967 | Gd 34% |
| 15 | 3.92 to 4.29 | 0.98 | 0.19 | 0.964 | Sb 31% |
| 16 | 4.00 to 4.43 | 0.97 | 0.18 | 0.962 | Sb 34% |
| 17 | 4.21 to 4.58 | 1.06 | 0.14 | 0.960 | Mn 30% |
| 18 | 4.26 to 4.65 | 1.20 | 0.16 | 0.958 | Mn 33% |
| 19 | 4.47 to 4.84 | 1.23 | 0.19 | 0.956 | Mn 38% |
| 20 | 4.55 to 4.88 | 1.24 | 0.16 | 0.954 | Mn 37% |
| 21 | 4.60 to 5.05 | 1.29 | 0.11 | 0.951 | Mn 43% |
| 22 | 4.64 to 5.14 | 1.38 | 0.20 | 0.949 | Mn 41% |
| 23 | 5.13 to 5.48 | 1.30 | 0.23 | 0.943 | Mn 35% |
| 24 | 5.17 to 5.54 | 1.37 | 0.24 | 0.941 | Mn 37% |
| 25 | 5.34 to 5.82 | 1.38 | 0.16 | 0.935 | Mn 37% |
| 26 | 5.53 to 5.90 | 1.39 | 0.24 | 0.933 | Mn 38% |
| 27 | 5.72 to 6.12 | 1.37 | 0.20 | 0.930 | O 33% |
| 28 | 5.90 to 6.29 | 1.47 | 0.13 | 0.925 | O 32% |
| 29 | 5.98 to 6.58 | 1.52 | 0.24 | 0.919 | O 40% |
| 30 | 6.06 to 6.66 | 1.50 | 0.24 | 0.915 | O 39% |
| 31 | 6.57 to 6.89 | 1.54 | 0.13 | 0.910 | O 40% |
| 32 | 6.62 to 6.94 | 1.49 | 0.16 | 0.908 | O 42% |
| 33 | 6.77 to 7.15 | 1.56 | 0.17 | 0.903 | Mn 37% |
| 34 | 6.83 to 7.21 | 1.59 | 0.17 | 0.901 | Mn 36% |
| 35 | 6.92 to 7.32 | 1.64 | 0.16 | 0.897 | Mn 34% |
| 36 | 6.98 to 7.44 | 1.58 | 0.15 | 0.895 | Mn 35% |
| 37 | 7.33 to 7.81 | 1.67 | 0.13 | 0.888 | Mn 46% |
| 38 | 7.38 to 7.83 | 1.65 | 0.14 | 0.886 | Mn 44% |
| 39 | 7.49 to 8.10 | 1.50 | 0.15 | 0.880 | Mn 38% |
| 40 | 7.51 to 8.19 | 1.52 | 0.10 | 0.878 | Mn 37% |
| 41 | 7.93 to 8.50 | 1.48 | 0.13 | 0.868 | O 79% |
| 42 | 8.00 to 8.55 | 1.43 | 0.13 | 0.866 | O 83% |
| 43 | 8.31 to 8.75 | 1.42 | 0.10 | 0.859 | O 84% |
| 44 | 8.33 to 8.79 | 1.41 | 0.08 | 0.856 | O 89% |
| 45 | 8.88 to 9.32 | 1.71 | 0.07 | 0.840 | O 83% |
| 46 | 9.06 to 9.50 | 1.69 | 0.07 | 0.835 | O 85% |
| 47 | 9.29 to 9.68 | 1.67 | 0.09 | 0.829 | O 84% |
| 48 | 9.33 to 9.77 | 1.67 | 0.10 | 0.825 | O 86% |
| 49 | 9.81 to 10.20 | 1.40 | 0.07 | 0.811 | O 77% |
| 50 | 9.88 to 10.21 | 1.45 | 0.11 | 0.809 | O 75% |
| 51 | 10.13 to 10.45 | 1.39 | 0.14 | 0.801 | O 81% |
| 52 | 10.18 to 10.49 | 1.32 | 0.14 | 0.799 | O 80% |
| 53 | 10.35 to 10.91 | 1.28 | 0.14 | 0.790 | O 85% |
| 54 | 10.36 to 10.97 | 1.26 | 0.12 | 0.787 | O 85% |
| 55 | 11.01 to 11.28 | 1.45 | 0.16 | 0.773 | O 89% |
| 56 | 11.03 to 11.35 | 1.40 | 0.15 | 0.771 | O 89% |
| 57 | 11.23 to 11.67 | 1.41 | 0.13 | 0.761 | O 91% |
| 58 | 11.25 to 11.69 | 1.37 | 0.11 | 0.759 | O 91% |
| 59 | 11.58 to 11.90 | 1.35 | 0.09 | 0.752 | O 91% |
| 60 | 11.65 to 12.05 | 1.44 | 0.09 | 0.748 | O 94% |
| 61 | 11.89 to 12.46 | 1.44 | 0.09 | 0.737 | O 94% |
| 62 | 12.01 to 12.54 | 1.36 | 0.07 | 0.732 | O 93% |
| 63 | 12.10 to 12.99 | 1.30 | 0.09 | 0.722 | O 91% |
| 64 | 12.21 to 13.05 | 1.32 | 0.10 | 0.717 | O 92% |
| 65 | 12.67 to 13.22 | 1.23 | 0.10 | 0.708 | O 94% |
| 66 | 12.70 to 13.24 | 1.26 | 0.13 | 0.705 | O 93% |
| 67 | 13.11 to 13.58 | 1.21 | 0.06 | 0.695 | O 94% |
| 68 | 13.17 to 13.79 | 1.19 | 0.06 | 0.691 | O 95% |
| 69 | 13.44 to 14.32 | 1.26 | 0.10 | 0.668 | O 95% |
| 70 | 13.79 to 14.40 | 1.26 | 0.09 | 0.664 | O 96% |
| 71 | 14.15 to 14.74 | 1.24 | 0.05 | 0.654 | O 95% |
| 72 | 14.25 to 14.79 | 1.22 | 0.07 | 0.650 | O 95% |
| 73 | 14.66 to 15.22 | 1.16 | 0.05 | 0.633 | O 93% |
| 74 | 14.96 to 15.35 | 1.17 | 0.05 | 0.625 | O 94% |
| 75 | 15.27 to 15.71 | 1.20 | 0.05 | 0.614 | O 94% |
| 76 | 15.31 to 15.77 | 1.17 | 0.03 | 0.609 | O 95% |
| 77 | 16.36 to 17.04 | 1.47 | 0.03 | 0.567 | O 98% |
| 78 | 16.39 to 17.10 | 1.48 | 0.03 | 0.564 | O 98% |
| 79 | 16.82 to 17.43 | 1.46 | 0.04 | 0.555 | O 98% |
| 80 | 17.09 to 17.58 | 1.43 | 0.03 | 0.547 | O 98% |
| 81 | 17.73 to 18.33 | 1.30 | 0.01 | 0.520 | O 96% |
| 82 | 18.14 to 18.61 | 1.32 | 0.03 | 0.511 | O 96% |
| 83 | 18.36 to 19.03 | 1.28 | 0.03 | 0.501 | O 95% |
| 84 | 18.39 to 19.11 | 1.26 | 0.02 | 0.497 | O 96% |
| 85 | 19.20 to 19.51 | 1.21 | 0.02 | 0.475 | O 92% |
| 86 | 19.38 to 19.62 | 1.22 | 0.01 | 0.472 | O 92% |
| 87 | 19.47 to 19.81 | 1.21 | 0.02 | 0.466 | O 92% |
| 88 | 19.50 to 19.87 | 1.22 | 0.01 | 0.464 | O 92% |
| 89 | 19.82 to 20.35 | 1.19 | 0.04 | 0.453 | O 94% |
| 90 | 19.93 to 20.41 | 1.18 | 0.04 | 0.450 | O 94% |
| 91 | 20.14 to 20.91 | 1.11 | 0.04 | 0.434 | O 93% |
| 92 | 20.44 to 20.99 | 1.10 | 0.02 | 0.428 | O 92% |
| 93 | 21.69 to 21.90 | 1.05 | 0.02 | 0.396 | O 97% |
| 94 | 21.70 to 21.92 | 1.06 | 0.02 | 0.395 | O 97% |
| 95 | 21.80 to 21.98 | 1.05 | 0.01 | 0.392 | O 97% |
| 96 | 21.83 to 21.99 | 1.04 | 0.01 | 0.392 | O 96% |

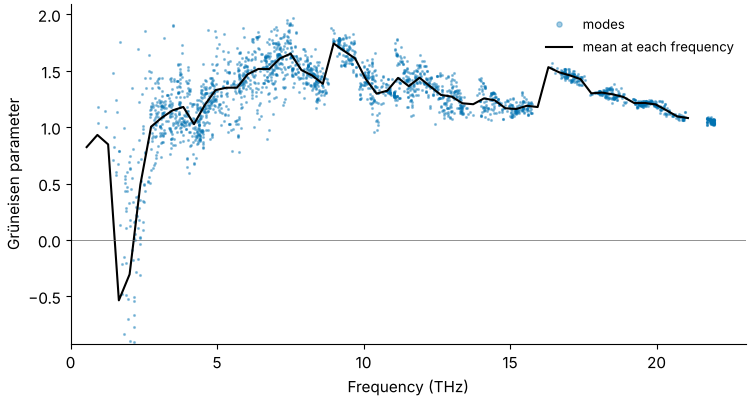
The volume Grüneisen parameters of 2,500 modes of S3 picked at random from the mesh, of which 21 lie outside the plot. A positive one softens as the crystal swells. Modes with a negative one hold 2.3% of the heat capacity at 300 K.

#### Expansion to first order

Warming at a fixed cell builds up a thermal pressure, positive in compression, whose slope with temperature is Σ c·γᵢ/V over the modes, where c is a mode's heat capacity. Letting the cell yield turns that into α = S·Σ c·γ/V. At 300 K, Cv = 2.3191 k per atom and V = 12.010 Å³ per atom, so Cv/V = 2.6660 MPa/K.

| Direction | γ, weighted by heat capacity | Thermal pressure's slope (MPa/K) | α (10⁻⁶/K) |
| --- | --- | --- | --- |
| xx | 1.215 | 3.240 | 6.48 |
| yy | 1.139 | 3.038 | 5.04 |
| zz | 1.403 | 3.742 | 8.14 |
| yz | 0.000 | 0.000 | 0.00 |
| xz | 0.000 | 0.000 | 0.00 |
| xy | 0.000 | 0.000 | 0.00 |

The first three add up to a volume coefficient of 19.7×10⁻⁶/K, and the shears are engineering strains. The tensor's principal values are 5.0, 6.5, 8.1×10⁻⁶/K. Zero-point motion alone swells the static cell by 0.66% in volume. The heat capacity at constant pressure adds T·V·α·C·α, which is 0.0174 k per atom at 300 K.

| T (K) | γ = αBV/Cv | α along a (10⁻⁶/K) | along b | along c | α volume | Volume over the static one (%) | Cp (J/(K mol of atoms)) |
| --- | --- | --- | --- | --- | --- | --- | --- |
| 30 | 0.511 | 0.00 | 0.05 | 0.36 | 0.41 | 0.664 | 0.977 |
| 40 | 0.700 | 0.13 | 0.20 | 0.76 | 1.08 | 0.664 | 1.885 |
| 50 | 0.829 | 0.34 | 0.40 | 1.24 | 1.97 | 0.666 | 2.899 |
| 75 | 1.018 | 1.08 | 0.97 | 2.55 | 4.60 | 0.674 | 5.507 |
| 100 | 1.114 | 1.95 | 1.58 | 3.75 | 7.28 | 0.689 | 7.972 |
| 125 | 1.166 | 2.81 | 2.18 | 4.76 | 9.75 | 0.710 | 10.203 |
| 150 | 1.196 | 3.60 | 2.75 | 5.57 | 11.92 | 0.737 | 12.181 |
| 200 | 1.225 | 4.89 | 3.74 | 6.77 | 15.40 | 0.806 | 15.387 |
| 250 | 1.237 | 5.82 | 4.49 | 7.58 | 17.89 | 0.890 | 17.731 |
| 300 | 1.242 | 6.48 | 5.04 | 8.14 | 19.65 | 0.984 | 19.427 |
| 350 | 1.245 | 6.95 | 5.44 | 8.53 | 20.92 | 1.086 | 20.665 |
| 400 | 1.247 | 7.29 | 5.74 | 8.81 | 21.84 | 1.193 | 21.584 |
| 450 | 1.248 | 7.54 | 5.96 | 9.02 | 22.52 | 1.304 | 22.283 |
| 500 | 1.249 | 7.73 | 6.13 | 9.18 | 23.04 | 1.418 | 22.825 |
| 600 | 1.249 | 8.00 | 6.36 | 9.40 | 23.76 | 1.652 | 23.602 |
| 700 | 1.250 | 8.16 | 6.51 | 9.54 | 24.22 | 1.892 | 24.130 |
| 800 | 1.250 | 8.28 | 6.62 | 9.64 | 24.53 | 2.136 | 24.513 |
| 900 | 1.250 | 8.36 | 6.69 | 9.70 | 24.74 | 2.382 | 24.807 |
| 1000 | 1.250 | 8.41 | 6.74 | 9.75 | 24.90 | 2.630 | 25.043 |

Under 30 K the mesh is too coarse for the few modes that count.

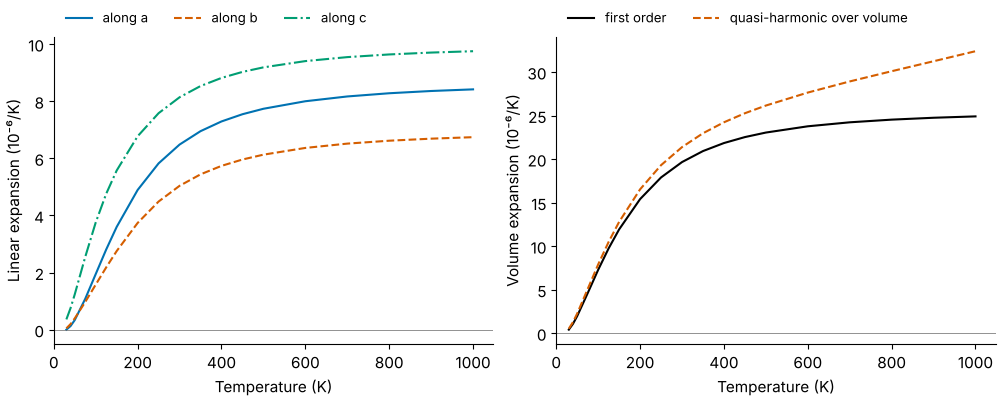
The coefficients of thermal expansion of S3, along the conventional cell's axes to first order (left) and of its volume (right). The quasi-harmonic curve ends where its least free energy leaves the volumes in the fit, or at 1,000 K.

#### The quasi-harmonic approximation over volume

At each of these volumes the cell's shape and the atoms were relaxed in the static potential, and the phonons were calculated again. Energies are in meV per atom, the static one being measured from the static minimum.

| Change (%) | Volume (Å³/atom) | Static energy | Static pressure (GPa) | Lowest mode (THz) | Mean (THz) | Phonons' free energy at 0 K | 300 K | 600 K | 900 K | In the fit |
| --- | --- | --- | --- | --- | --- | --- | --- | --- | --- | --- |
| −3.5 | 11.590 | 8.27 | 6.513 | 0.47 | 10.990 | 68.18 | 41.43 | −42.87 | −163.95 | yes |
| −2.0 | 11.770 | 2.62 | 3.566 | 0.47 | 10.781 | 66.88 | 39.63 | −45.82 | −168.19 | yes |
| −1.0 | 11.890 | 0.64 | 1.734 | 0.47 | 10.642 | 66.02 | 38.38 | −47.89 | −171.16 | yes |
| 0.0 | 12.010 | 0.00 | 0.000 | 0.46 | 10.507 | 65.18 | 37.16 | −49.93 | −174.10 | yes |
| 1.0 | 12.130 | 0.62 | −1.639 | 0.46 | 10.372 | 64.34 | 35.89 | −52.07 | −177.19 | yes |
| 2.0 | 12.250 | 2.44 | −3.187 | 0.46 | 10.240 | 63.53 | 34.65 | −54.18 | −180.24 | yes |
| 3.5 | 12.431 | 7.25 | −5.345 | 0.45 | 10.048 | 62.34 | 32.79 | −57.36 | −184.85 | yes |
| 5.0 | 12.611 | 14.38 | −7.315 | 0.43 | 9.865 | 61.20 | 30.95 | −60.52 | −189.44 | yes |
| 7.0 | 12.851 | 27.15 | −9.655 | 0.42 | 9.616 | 59.65 | 28.22 | −65.35 | −196.49 | yes |
| 9.5 | 13.151 | 47.63 | −12.131 | 0.40 | 9.349 | 58.00 | 25.32 | −70.46 | −203.95 | no |

Modes that are imaginary or under 0.1 THz are left out of the sums, and take their entropy with them. So the fit uses the longest run of volumes round the static one in which a real lowest mode keeps a third of its frequency, the share that is left out changes by under 0.05%, the cell relaxed, and the results lie on smooth curves.

The static energy is fitted by a third-order Birch–Murnaghan curve, which gives the calculated pressures within 0.04 GPa, and the phonons' free energy by a parabola, which misses it at 300 K by at most 0.092 meV per atom. Their sum F is least at the equilibrium volume. There B = V·∂²F/∂V², α = (∂s/∂V)/B with s the entropy, and Cp = Cv + T·V·B·α².

| T (K) | Volume (Å³/atom) | B (GPa) | α volume (10⁻⁶/K) | The same to first order | Cp (J/(K mol of atoms)) |
| --- | --- | --- | --- | --- | --- |
| 0 | 12.0899 | 164.9 | 0.0 | 0.0 | 0.000 |
| 50 | 12.0903 | 164.7 | 2.3 | 2.0 | 2.937 |
| 75 | 12.0912 | 164.4 | 5.1 | 4.6 | 5.575 |
| 100 | 12.0934 | 164.0 | 7.9 | 7.3 | 8.061 |
| 125 | 12.0962 | 163.5 | 10.5 | 9.7 | 10.307 |
| 150 | 12.0997 | 162.9 | 12.8 | 11.9 | 12.294 |
| 200 | 12.1085 | 161.7 | 16.5 | 15.4 | 15.508 |
| 250 | 12.1196 | 160.3 | 19.3 | 17.9 | 17.855 |
| 300 | 12.1319 | 158.9 | 21.4 | 19.7 | 19.550 |
| 350 | 12.1454 | 157.5 | 23.0 | 20.9 | 20.788 |
| 400 | 12.1596 | 156.0 | 24.2 | 21.8 | 21.709 |
| 450 | 12.1748 | 154.5 | 25.3 | 22.5 | 22.411 |
| 500 | 12.1902 | 153.0 | 26.1 | 23.0 | 22.960 |
| 600 | 12.2233 | 149.9 | 27.6 | 23.8 | 23.758 |
| 700 | 12.2580 | 146.7 | 28.9 | 24.2 | 24.317 |
| 800 | 12.2939 | 143.6 | 30.1 | 24.5 | 24.742 |
| 900 | 12.3318 | 140.3 | 31.2 | 24.7 | 25.089 |
| 1000 | 12.3712 | 137.0 | 32.4 | 24.9 | 25.391 |

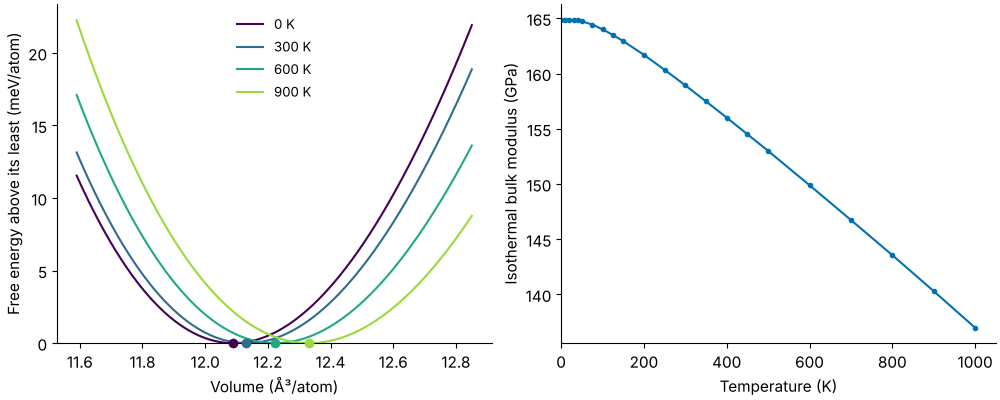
The fitted quasi-harmonic free energy of S3 against volume, each curve measured from its own lowest value, with a dot on each minimum that lies inside the range (left). The bulk modulus is the curvature at the minimum (right).

#### Error bars

The first-order calculation was repeated with a supercell of 1536 atoms, a mesh of 8×6×4 and strains of ±1.0%. Its lowest mode is 0.65 THz. At 300 K the two runs give the following.

| Run | α along a (10⁻⁶/K) | along b | along c | α volume | γ = αBV/Cv | Static B (GPa) | Cp (J/(K mol of atoms)) | Entropy (J/(K mol of atoms)) |
| --- | --- | --- | --- | --- | --- | --- | --- | --- |
| Main | 6.48 | 5.04 | 8.14 | 19.65 | 1.24 | 168.53 | 19.43 | 19.91 |
| Repeated | 6.55 | 5.06 | 7.92 | 19.52 | 1.23 | 168.58 | 19.43 | 19.91 |

The fit over volume was repeated without an outer volume.

| Fit | B (GPa) | α volume (10⁻⁶/K) |
| --- | --- | --- |
| All volumes | 158.93 | 21.37 |
| Without the smallest | 159.05 | 21.27 |
| Without the largest | 160.22 | 21.00 |

| Value | Source | Arithmetic | Change |
| --- | --- | --- | --- |
| Volume expansion, first order (10⁻⁶/K) | supercell, mesh and strain | 19.52 − 19.65 | −0.13 |
| Volume expansion, first order (10⁻⁶/K) | the two theories | 21.37 − 19.65 | 1.72 |
| Volume expansion, quasi-harmonic over volume (10⁻⁶/K) | the two theories | 19.65 − 21.37 | −1.72 |
| Volume expansion, quasi-harmonic over volume (10⁻⁶/K) | the fit's range | 21.00 − 21.37 | −0.37 |
| Grüneisen parameter, αBV/Cv | supercell, mesh and strain | 1.23 − 1.24 | −0.01 |
| Grüneisen parameter, αBV/Cv | the two theories | 1.72 × 0.0632, which is BV/Cv in 10⁶ K | 0.11 |
| Cp (J/(K mol of atoms)) | supercell, mesh and strain | 19.43 − 19.43 | 0.00 |
| Cp (J/(K mol of atoms)) | the expansion's bar | 2 × 1.72/19.65 × 0.14, which is Cp − Cv | 0.02 |
| Vibrational entropy (J/(K mol of atoms)) | supercell, mesh and strain | 19.91 − 19.91 | 0.00 |
| Static bulk modulus (GPa) | supercell, mesh and strain | 168.58 − 168.53 | 0.05 |
| Bulk modulus, quasi-harmonic over volume (GPa) | the fit's range | 160.22 − 158.93 | 1.29 |

A value's bar is the root of the sum of the squares of its changes, and at least one in the last place that is printed.

### The polymorph's values

| At 300 K | Value | Error bar | The bar covers |
| --- | --- | --- | --- |
| Volume expansion, first order (10⁻⁶/K) | 19.7 | ±1.7 | supercell, mesh and strain; the two theories |
| Volume expansion, quasi-harmonic over volume (10⁻⁶/K) | 21.4 | ±1.8 | the two theories; the fit's range |
| Grüneisen parameter, αBV/Cv | 1.24 | ±0.11 | supercell, mesh and strain; the two theories |
| Cp (J/(K mol of atoms)) | 19.43 | ±0.02 | supercell, mesh and strain; the expansion's bar |
| Vibrational entropy (J/(K mol of atoms)) | 19.91 | ±0.01 | supercell, mesh and strain |
| Static bulk modulus (GPa) | 168.5 | ±0.1 | supercell, mesh and strain |
| Bulk modulus, quasi-harmonic over volume (GPa) | 158.9 | ±1.3 | the fit's range |
| Cp (J/(g K)) | 0.375 | ±0.001 | supercell, mesh and strain; the expansion's bar |
| Debye temperature of the hot limit, from the mean square frequency (K) | 744 | not calculated | nothing |

The linear expansion of S3 at 300 K, to first order and in 10⁻⁶/K, is:

| Run | Along a | Along b | Along c | Least principal value | Middle | Greatest |
| --- | --- | --- | --- | --- | --- | --- |
| Main | 6.5 | 5.0 | 8.1 | 5.0 | 6.5 | 8.1 |
| Repeated with other settings | 6.5 | 5.1 | 7.9 | 5.1 | 6.5 | 7.9 |

No bar covers anharmonicity beyond the quasi-harmonic level or the functional's error. The potential has no spins, so magnetic order, its heat capacity and its coupling to the lattice are left out. No separate long-range electric term is added to the phonons, so the splitting of longitudinal from transverse optical modes is missing at Γ and rough near it. Values above room temperature assume that the phase survives.

## Powder patterns and thermal motion of polymorph S3

DFT here is VASP in r²SCAN+rVV10.

The phonons here are calculated in the learned interatomic potential that was used for the structure search.

A powder pattern is how a laboratory would recognise the phase. The lines' places follow from the cell by Bragg's law, λ = 2d sin θ, and their strengths from the structure factor F = Σ f·exp(−2π² g·U·g)·exp(2πi g·r), summed over the atoms. Here g is the reciprocal vector of length 1/d, r an atom's place, U its tensor of mean square displacements, and f its scattering strength. For X-rays f starts at the atomic number and falls with sin θ/λ, and for neutrons it's a fixed length, which doesn't grow with the atomic number. Both come from standard tables for neutral, natural atoms. The wavelength is set to λ = 1.5406 Å (copper Kα₁) throughout.

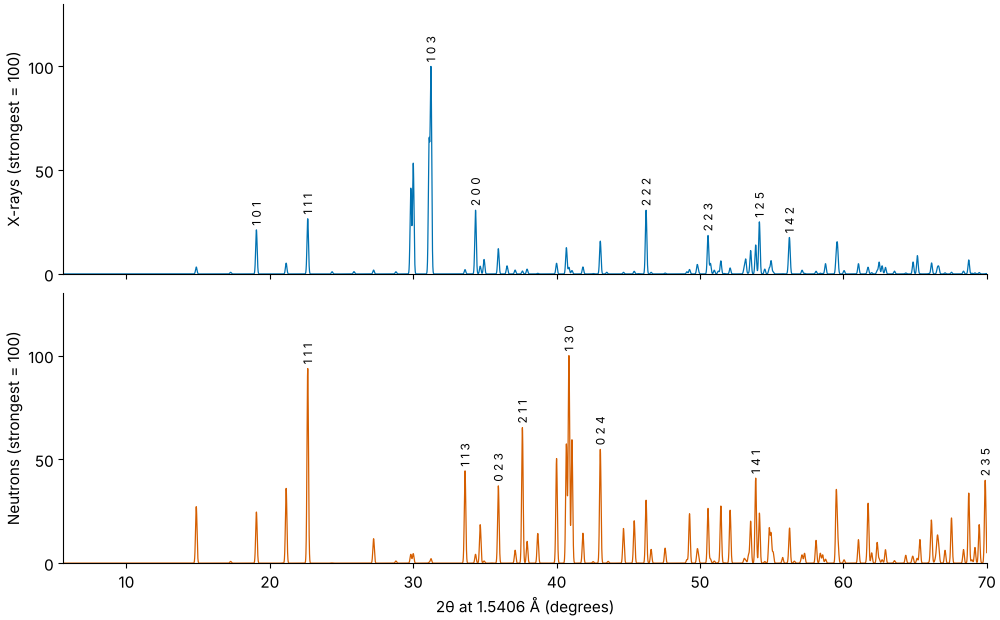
The calculated powder pattern of S3, for X-rays (top) and neutrons (bottom). Lines are given a full width of 0.12°, and some strong peaks are labelled, in the conventional cell of S3, by the reflection that adds the most at their top.

### Polymorph S3

DFT's static cell, in P2_12_12_1, has a = 5.200, b = 7.286 and c = 10.226 Å, with α = 90.0°, β = 90.0° and γ = 90.0°. The thermal strain comes from the learned potential's phonons in twelve strained cells. To first order it is the elastic compliance times Σ E·γ/V, where E is a mode's energy with its zero-point part, γ its Grüneisen tensor and V the volume. At 300 K that gives 0.34%, 0.28% and 0.36% along a, b and c. The cell then has a = 5.218, b = 7.306 and c = 10.263 Å, with α = 90.0°, β = 90.0° and γ = 90.0°, which is 1.0% larger in volume. The fractional coordinates are left as DFT's.

#### Thermal motion

An atom of mass m has U = Σ E·e·e*/(m·ω²), averaged over the mesh's wave vectors and summed over the branches, where E is a mode's energy with its zero-point part and e the atom's part of its eigenvector. These come from the learned potential's harmonic phonons, on a mesh of 12×8×6. A finite mesh misses a little of the longest waves' motion. At 300 K the distinct sites have the following, in Å², with B = 8π²U for the mean.

| Element and Wyckoff letter | x | y | z | Least U | Middle | Greatest | Mean U | B |
| --- | --- | --- | --- | --- | --- | --- | --- | --- |
| O a | 0.6934 | 0.3390 | 0.4376 | 0.0037 | 0.0052 | 0.0090 | 0.0059 | 0.47 |
| O a | 0.8783 | 0.9885 | 0.3842 | 0.0037 | 0.0045 | 0.0075 | 0.0052 | 0.41 |
| O a | 0.3286 | 0.5118 | 0.8719 | 0.0035 | 0.0062 | 0.0071 | 0.0056 | 0.44 |
| O a | 0.8092 | 0.6791 | 0.5522 | 0.0037 | 0.0051 | 0.0076 | 0.0055 | 0.43 |
| O a | 0.3528 | 0.1310 | 0.2339 | 0.0038 | 0.0062 | 0.0186 | 0.0096 | 0.76 |
| Mn a | 0.4991 | 0.5828 | 0.0721 | 0.0040 | 0.0058 | 0.0061 | 0.0053 | 0.42 |
| Sb a | 0.4977 | 0.0729 | 0.0612 | 0.0027 | 0.0028 | 0.0030 | 0.0028 | 0.22 |
| Gd a | 0.4548 | 0.2312 | 0.7457 | 0.0037 | 0.0042 | 0.0061 | 0.0047 | 0.37 |

| T (K) | Mean U of O | Mean U of Mn | Mean U of Sb | Mean U of Gd |
| --- | --- | --- | --- | --- |
| 0 | 0.0030 | 0.0017 | 0.0008 | 0.0010 |
| 100 | 0.0035 | 0.0023 | 0.0012 | 0.0018 |
| 200 | 0.0048 | 0.0037 | 0.0020 | 0.0032 |
| 300 | 0.0064 | 0.0053 | 0.0028 | 0.0047 |
| 400 | 0.0080 | 0.0070 | 0.0037 | 0.0062 |
| 600 | 0.0116 | 0.0103 | 0.0055 | 0.0092 |
| 900 | 0.0170 | 0.0153 | 0.0082 | 0.0138 |

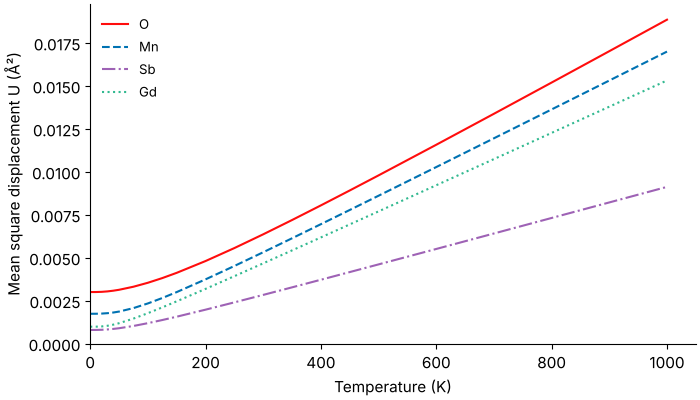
The harmonic mean square displacement along one direction in S3, averaged over directions and over each element's atoms. What remains at 0 K is zero-point motion.

#### The strongest X-ray line, worked through

For 1 0 3, d = 2.8609 Å, so 2θ = 31.24° and sin θ/λ = 0.1748 per Å. Each element's sum is over its atoms in the calculated cell of 32, and holds their phases and thermal factors.

| Element | f (electrons) | Sum, real part | Imaginary part |
| --- | --- | --- | --- |
| O | 6.05 | 0.000 | 3.406 |
| Mn | 19.88 | 0.000 | −3.859 |
| Sb | 42.49 | 0.000 | −3.632 |
| Gd | 54.29 | 0.000 | −3.785 |

Adding f times each sum gives |F| = 415.9 electrons. The line's strength is |F|² times the number of equivalent reflections, 4, times the Lorentz and polarisation factor (1 + cos²2θ)/(sin²θ·cos θ) = 24.8. Neutrons have the same form without the factor 1 + cos²2θ.

#### Lines

From 2θ = 3.1° to 70°, 98 distinct reflections reach 1% of the strongest for X-rays or for neutrons. Reflections that overlap are listed apart.

| h k l | d (Å) | 2θ (°) | Equivalents | X-ray F (electrons) | X-ray strength (strongest = 100) | Neutron F (fm) | Neutron strength (strongest = 100) |
| --- | --- | --- | --- | --- | --- | --- | --- |
| 0 1 1 | 5.9519 | 14.87 | 4 | 35.4 | 3.4 | 18.5 | 27.3 |
| 1 0 1 | 4.6512 | 19.07 | 4 | 115.4 | 21.7 | 22.4 | 24.7 |
| 0 1 2 | 4.1992 | 21.14 | 4 | 63.6 | 5.3 | 30.0 | 36.1 |
| 1 1 1 | 3.9236 | 22.64 | 8 | 109.1 | 27.2 | 36.5 | 93.9 |
| 0 2 0 | 3.6530 | 24.35 | 2 | 46.2 | 1.0 | 0.1 | 0.0 |
| 0 2 1 | 3.4415 | 25.87 | 4 | 36.3 | 1.1 | 0.8 | 0.0 |
| 1 1 2 | 3.2714 | 27.24 | 8 | 35.1 | 1.9 | 15.5 | 11.8 |
| 0 1 3 | 3.0982 | 28.79 | 4 | 39.4 | 1.1 | 6.8 | 1.0 |
| 1 2 0 | 2.9925 | 29.83 | 4 | 256.7 | 42.1 | 14.3 | 4.2 |
| 0 2 2 | 2.9760 | 30.00 | 4 | 293.8 | 54.4 | 14.9 | 4.6 |
| 1 2 1 | 2.8729 | 31.11 | 8 | 232.7 | 63.2 | 2.9 | 0.3 |
| 1 0 3 | 2.8609 | 31.24 | 4 | 415.9 | 100.0 | 10.7 | 2.2 |
| 1 1 3 | 2.6640 | 33.61 | 8 | 46.4 | 2.1 | 36.6 | 44.5 |
| 2 0 0 | 2.6089 | 34.35 | 2 | 365.2 | 31.4 | 23.1 | 4.3 |
| 1 2 2 | 2.5851 | 34.67 | 8 | 64.3 | 3.8 | 24.3 | 18.6 |
| 0 0 4 | 2.5657 | 34.94 | 2 | 177.4 | 7.1 | 11.6 | 1.0 |
| 0 2 3 | 2.4970 | 35.94 | 4 | 170.9 | 12.5 | 50.4 | 37.3 |
| 2 1 0 | 2.4569 | 36.54 | 4 | 98.4 | 4.0 | 0.2 | 0.0 |
| 0 1 4 | 2.4208 | 37.11 | 4 | 69.3 | 1.9 | 21.2 | 6.2 |
| 2 1 1 | 2.3894 | 37.61 | 8 | 43.4 | 1.5 | 49.2 | 65.4 |
| 0 3 1 | 2.3695 | 37.94 | 4 | 79.2 | 2.4 | 28.1 | 10.5 |
| 2 0 2 | 2.3256 | 38.69 | 4 | 28.8 | 0.3 | 33.4 | 14.3 |
| 1 2 3 | 2.2524 | 40.00 | 8 | 88.5 | 5.3 | 45.7 | 50.5 |
| 2 1 2 | 2.2160 | 40.68 | 8 | 141.3 | 12.9 | 49.5 | 57.4 |
| 1 3 0 | 2.2068 | 40.86 | 4 | 100.2 | 3.2 | 92.7 | 100.0 |
| 1 1 4 | 2.1960 | 41.07 | 8 | 51.3 | 1.7 | 50.8 | 59.5 |
| 1 3 1 | 2.1575 | 41.84 | 8 | 75.1 | 3.4 | 25.4 | 14.4 |
| 0 2 4 | 2.0996 | 43.05 | 4 | 237.9 | 16.2 | 71.9 | 54.9 |
| 1 3 2 | 2.0273 | 44.66 | 8 | 39.0 | 0.8 | 29.0 | 16.7 |
| 2 1 3 | 1.9956 | 45.41 | 8 | 50.7 | 1.3 | 32.5 | 20.5 |
| 2 2 2 | 1.9618 | 46.24 | 8 | 254.0 | 31.4 | 40.3 | 30.4 |
| 1 2 4 | 1.9478 | 46.59 | 8 | 40.9 | 0.8 | 18.9 | 6.6 |
| 1 0 5 | 1.9101 | 47.57 | 4 | 43.5 | 0.4 | 28.5 | 7.2 |
| 1 3 3 | 1.8544 | 49.09 | 8 | 50.3 | 1.1 | 10.0 | 1.7 |
| 1 1 5 | 1.8480 | 49.27 | 8 | 72.0 | 2.2 | 37.6 | 23.8 |
| 2 0 4 | 1.8293 | 49.81 | 4 | 146.0 | 4.4 | 27.0 | 6.0 |
| 0 4 0 | 1.8265 | 49.89 | 2 | 99.0 | 1.0 | 27.0 | 3.0 |
| 2 2 3 | 1.8039 | 50.56 | 8 | 218.5 | 18.9 | 40.5 | 26.4 |
| 0 4 1 | 1.7982 | 50.73 | 4 | 161.7 | 5.2 | 15.7 | 2.0 |
| 0 2 5 | 1.7895 | 50.99 | 4 | 97.2 | 1.8 | 11.3 | 1.0 |
| 2 3 0 | 1.7802 | 51.28 | 4 | 84.4 | 1.4 | 6.0 | 0.3 |
| 2 1 4 | 1.7745 | 51.45 | 8 | 130.0 | 6.4 | 42.0 | 27.6 |
| 2 3 1 | 1.7540 | 52.10 | 8 | 89.2 | 2.9 | 40.8 | 25.5 |
| 1 4 0 | 1.7239 | 53.08 | 4 | 125.9 | 2.8 | 17.0 | 2.1 |
| 0 4 2 | 1.7207 | 53.19 | 4 | 199.8 | 7.1 | 13.5 | 1.4 |
| 3 0 1 | 1.7148 | 53.39 | 4 | 43.9 | 0.3 | 22.9 | 3.9 |
| 0 0 6 | 1.7105 | 53.53 | 2 | 363.7 | 11.5 | 74.2 | 20.2 |
| 1 4 1 | 1.7001 | 53.88 | 8 | 203.9 | 14.3 | 53.2 | 41.0 |
| 1 2 5 | 1.6927 | 54.14 | 8 | 274.8 | 25.6 | 39.4 | 22.4 |
| 3 1 0 | 1.6920 | 54.16 | 4 | 6.4 | 0.0 | 16.3 | 1.9 |
| 2 3 2 | 1.6819 | 54.52 | 8 | 84.5 | 2.4 | 7.5 | 0.8 |
| 1 3 4 | 1.6731 | 54.83 | 8 | 90.4 | 2.7 | 34.2 | 16.5 |
| 3 1 1 | 1.6694 | 54.96 | 8 | 140.2 | 6.4 | 31.5 | 14.0 |
| 0 1 6 | 1.6655 | 55.10 | 4 | 79.5 | 1.0 | 27.3 | 5.2 |
| 3 0 2 | 1.6472 | 55.76 | 4 | 24.9 | 0.1 | 19.9 | 2.7 |
| 2 2 4 | 1.6357 | 56.19 | 8 | 138.8 | 6.0 | 10.0 | 1.4 |
| 1 4 2 | 1.6342 | 56.25 | 8 | 213.9 | 14.3 | 34.5 | 16.2 |
| 0 4 3 | 1.6112 | 57.12 | 4 | 110.9 | 1.8 | 23.5 | 3.6 |
| 3 1 2 | 1.6069 | 57.29 | 8 | 32.1 | 0.3 | 19.0 | 4.7 |
| 1 1 6 | 1.5866 | 58.09 | 8 | 67.7 | 1.3 | 29.2 | 11.0 |
| 2 3 3 | 1.5792 | 58.39 | 8 | 37.1 | 0.4 | 19.3 | 4.8 |
| 2 1 5 | 1.5752 | 58.55 | 8 | 27.6 | 0.2 | 17.7 | 4.0 |
| 3 2 0 | 1.5704 | 58.75 | 4 | 188.6 | 5.0 | 16.4 | 1.7 |
| 3 2 1 | 1.5523 | 59.50 | 8 | 175.3 | 8.4 | 51.6 | 33.1 |
| 3 0 3 | 1.5504 | 59.58 | 4 | 299.0 | 12.2 | 33.7 | 7.1 |
| 0 2 6 | 1.5491 | 59.64 | 4 | 89.3 | 1.1 | 30.0 | 5.6 |
| 1 4 3 | 1.5395 | 60.05 | 8 | 78.6 | 1.7 | 11.4 | 1.6 |
| 3 1 3 | 1.5166 | 61.05 | 8 | 139.6 | 5.0 | 30.8 | 11.3 |
| 1 3 5 | 1.5030 | 61.66 | 8 | 50.6 | 0.6 | 17.6 | 3.7 |
| 3 2 2 | 1.5016 | 61.73 | 8 | 108.4 | 3.0 | 48.0 | 27.1 |
| 2 4 0 | 1.4963 | 61.97 | 4 | 70.7 | 0.6 | 29.2 | 5.0 |
| 0 4 4 | 1.4880 | 62.35 | 4 | 115.8 | 1.7 | 41.4 | 9.9 |
| 1 2 6 | 1.4850 | 62.49 | 8 | 153.8 | 5.8 | 13.3 | 2.0 |
| 2 4 1 | 1.4806 | 62.70 | 8 | 128.0 | 4.0 | 11.9 | 1.6 |
| 2 2 5 | 1.4757 | 62.93 | 8 | 115.5 | 3.2 | 23.8 | 6.5 |
| 2 3 4 | 1.4626 | 63.56 | 8 | 76.4 | 1.4 | 10.3 | 1.2 |
| 0 5 1 | 1.4466 | 64.35 | 4 | 64.0 | 0.5 | 26.2 | 3.8 |
| 0 1 7 | 1.4375 | 64.81 | 4 | 2.3 | 0.0 | 18.5 | 1.9 |
| 2 4 2 | 1.4364 | 64.86 | 8 | 161.2 | 5.9 | 13.5 | 2.0 |
| 1 4 4 | 1.4309 | 65.14 | 8 | 83.1 | 1.6 | 14.5 | 2.3 |
| 2 0 6 | 1.4305 | 65.16 | 4 | 260.4 | 7.6 | 1.6 | 0.0 |
| 3 2 3 | 1.4272 | 65.33 | 8 | 20.4 | 0.1 | 32.4 | 11.4 |
| 3 1 4 | 1.4125 | 66.10 | 8 | 33.3 | 0.2 | 28.1 | 8.4 |
| 1 0 7 | 1.4115 | 66.15 | 4 | 220.4 | 5.3 | 53.4 | 15.2 |
| 1 5 0 | 1.4071 | 66.38 | 4 | 14.4 | 0.0 | 14.1 | 1.1 |
| 0 5 2 | 1.4053 | 66.48 | 4 | 21.7 | 0.1 | 26.5 | 3.7 |
| 2 1 6 | 1.4038 | 66.56 | 8 | 113.7 | 2.8 | 32.7 | 11.3 |
| 3 3 1 | 1.4021 | 66.65 | 8 | 121.4 | 3.2 | 24.9 | 6.5 |
| 1 5 1 | 1.3940 | 67.09 | 8 | 50.6 | 0.5 | 24.4 | 6.2 |
| 1 1 7 | 1.3859 | 67.54 | 8 | 63.6 | 0.8 | 45.9 | 21.8 |
| 2 4 3 | 1.3709 | 68.38 | 8 | 82.4 | 1.4 | 25.4 | 6.6 |
| 0 4 5 | 1.3645 | 68.74 | 4 | 245.1 | 6.0 | 63.8 | 20.6 |
| 3 3 2 | 1.3644 | 68.74 | 8 | 66.1 | 0.9 | 36.2 | 13.2 |
| 0 2 7 | 1.3606 | 68.96 | 4 | 60.8 | 0.4 | 17.9 | 1.6 |
| 1 5 2 | 1.3570 | 69.17 | 8 | 51.1 | 0.5 | 27.5 | 7.5 |
| 1 3 6 | 1.3519 | 69.47 | 8 | 59.4 | 0.7 | 43.2 | 18.6 |
| 2 3 5 | 1.3449 | 69.89 | 8 | 8.4 | 0.0 | 63.2 | 39.4 |
| 0 5 3 | 1.3438 | 69.95 | 4 | 46.8 | 0.2 | 16.6 | 1.4 |

### Limits

Texture, absorption, anomalous scattering and diffuse scattering are left out. The neutron pattern is the nuclei's alone, with no magnetic lines. Neutrons are strongly absorbed by natural Gd, and that absorption is left out. No separate long-range electric term is added to the phonons, so the splitting of longitudinal from transverse optical modes is missing at Γ and rough near it. Fluorescence from Mn would raise the background at this wavelength (copper Kα₁).

DFT did not finish relaxing S3, so its peaks' angles, and their shifts in the learned potential's cell, are for a cell that isn't at DFT's minimum.

## Local structure and the atoms' vibrations of polymorph S3

The phonons here are calculated in the learned interatomic potential that was used for the structure search.

Total scattering and X-ray absorption fine structure see distances between atoms, blurred by vibration. Neighbours tend to move together, so the blur is less than their separate motions would give. For two atoms joined by the unit vector d, the mean square relative displacement is σ² = d·U₁·d + d·U₂·d − 2⟨(d·u₁)(d·u₂)⟩, where U is an atom's own mean square displacement and the last term is summed over all the phonons with their phases.

### Polymorph S3

The phonons are the learned potential's, from a supercell of 3424 atoms and a mesh of 12×8×6 wave vectors. Distances are those of its static structure, with no thermal expansion.

#### Near contacts

Each row is a set of contacts that symmetry makes equal, in the first shell of its two elements. Two elements are listed if their shortest distance is within 1.25 times the larger of their nearest-neighbour distances. A shell ends at the widest gap in their distances that begins within 1.35 times the shortest. σ² is in Å². The last column is the share of the two atoms' separate motion at 300 K that their moving together removes.

| Pair | Length (Å) | In the primitive cell | σ² at 20 K | σ² at 100 K | σ² at 200 K | σ² at 300 K | σ² at 450 K | σ² at 600 K | Correlation |
| --- | --- | --- | --- | --- | --- | --- | --- | --- | --- |
| Mn–O | 2.132 | 4 | 0.0034 | 0.0035 | 0.0042 | 0.0052 | 0.0071 | 0.0090 | 44% |
| Mn–O | 2.139 | 4 | 0.0035 | 0.0037 | 0.0044 | 0.0055 | 0.0074 | 0.0095 | 46% |
| Mn–O | 2.173 | 4 | 0.0038 | 0.0041 | 0.0052 | 0.0067 | 0.0092 | 0.0118 | 40% |
| Mn–O | 2.177 | 4 | 0.0039 | 0.0041 | 0.0050 | 0.0064 | 0.0088 | 0.0113 | 44% |
| Mn–O | 2.177 | 4 | 0.0036 | 0.0038 | 0.0046 | 0.0058 | 0.0079 | 0.0101 | 38% |
| Mn–O | 2.275 | 4 | 0.0047 | 0.0052 | 0.0069 | 0.0091 | 0.0128 | 0.0167 | 25% |
| Sb–O | 1.939 | 4 | 0.0019 | 0.0019 | 0.0020 | 0.0022 | 0.0026 | 0.0032 | 67% |
| Sb–O | 1.946 | 4 | 0.0019 | 0.0020 | 0.0020 | 0.0022 | 0.0027 | 0.0033 | 66% |
| Sb–O | 1.957 | 4 | 0.0020 | 0.0020 | 0.0021 | 0.0023 | 0.0028 | 0.0034 | 65% |
| Sb–O | 1.958 | 4 | 0.0020 | 0.0020 | 0.0021 | 0.0023 | 0.0028 | 0.0034 | 65% |
| Sb–O | 2.064 | 4 | 0.0024 | 0.0025 | 0.0028 | 0.0034 | 0.0044 | 0.0055 | 48% |
| Sb–O | 2.100 | 4 | 0.0028 | 0.0030 | 0.0036 | 0.0044 | 0.0059 | 0.0075 | 42% |
| Gd–O | 2.298 | 4 | 0.0026 | 0.0029 | 0.0037 | 0.0047 | 0.0064 | 0.0082 | 42% |
| Gd–O | 2.302 | 4 | 0.0027 | 0.0029 | 0.0034 | 0.0042 | 0.0057 | 0.0072 | 48% |
| Gd–O | 2.304 | 4 | 0.0030 | 0.0032 | 0.0040 | 0.0051 | 0.0070 | 0.0089 | 57% |
| Gd–O | 2.359 | 4 | 0.0032 | 0.0034 | 0.0042 | 0.0054 | 0.0073 | 0.0094 | 54% |
| Gd–O | 2.443 | 4 | 0.0034 | 0.0038 | 0.0051 | 0.0067 | 0.0093 | 0.0121 | 27% |
| Gd–O | 2.493 | 4 | 0.0041 | 0.0046 | 0.0063 | 0.0084 | 0.0119 | 0.0155 | 23% |
| Gd–O | 2.508 | 4 | 0.0040 | 0.0045 | 0.0060 | 0.0080 | 0.0113 | 0.0147 | 33% |

Where a shell is narrow, a measurement sees its thermal σ² and the static variance of its lengths added together. By kind, and split at any gap of over 0.2 Å, these are:

| Pair | Contacts in the primitive cell | Mean length (Å) | Static variance (Å²) | Thermal σ² at 20 K (Å²) | At 300 K | Range of lengths (Å) | Range of σ² at 300 K |
| --- | --- | --- | --- | --- | --- | --- | --- |
| Mn–O | 24 | 2.179 | 0.0022 | 0.0038 | 0.0065 | 2.132 to 2.275 | 0.0052 to 0.0091 |
| Sb–O | 24 | 1.994 | 0.0040 | 0.0022 | 0.0028 | 1.939 to 2.100 | 0.0022 to 0.0044 |
| Gd–O | 28 | 2.387 | 0.0074 | 0.0033 | 0.0061 | 2.298 to 2.508 | 0.0042 to 0.0084 |

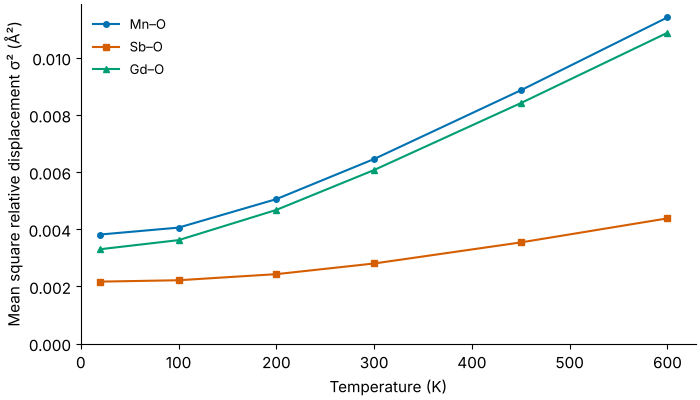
The mean σ² of each kind of near contact in S3. A stiff bond has a small value that rises slowly.

#### Pair distribution

Every pair within 13.5 Å adds a Gaussian of variance σ² at its distance. With ρᵢⱼ(r) the pairs of two elements per Å and per atom, each counted from both of its atoms, ρ the atoms per Å³ and w an element's weight, G(r) = Σ wᵢ·wⱼ·ρᵢⱼ(r)/(⟨w⟩²·r) − 4πr·ρ. Here ρ = 1/12.010. For X-rays w is taken as the atomic number, and for neutrons it is the natural element's scattering length in pymatgen's table. That length is negative for Mn, whose pairs with the other elements give negative peaks. At 300 K, in 1/Å²:

| r (Å) | X-rays | neutrons |
| --- | --- | --- |
| 1.20 | −1.26 | −1.26 |
| 1.30 | −1.36 | −1.36 |
| 1.40 | −1.46 | −1.46 |
| 1.50 | −1.57 | −1.57 |
| 1.60 | −1.67 | −1.67 |
| 1.70 | −1.78 | −1.78 |
| 1.80 | −1.85 | −1.83 |
| 1.90 | 0.09 | 1.82 |
| 2.00 | 0.59 | 2.13 |
| 2.10 | −0.08 | −2.41 |
| 2.20 | −0.23 | −3.45 |
| 2.30 | 0.56 | 0.97 |
| 2.40 | −0.33 | 0.88 |
| 2.50 | −1.16 | 0.44 |
| 2.60 | −1.92 | 1.19 |
| 2.70 | −2.34 | 2.22 |
| 2.80 | −2.44 | 2.57 |
| 2.90 | −2.54 | 1.88 |
| 3.00 | −2.23 | 1.94 |
| 3.10 | −0.18 | 0.72 |
| 3.20 | 0.01 | −0.44 |
| 3.30 | 0.63 | −0.88 |
| 3.40 | 4.70 | −0.86 |
| 3.50 | 1.54 | −2.76 |
| 3.60 | 3.30 | −2.88 |
| 3.70 | 7.22 | −2.23 |
| 3.80 | 4.13 | −1.61 |
| 3.90 | 1.71 | 0.18 |
| 4.00 | 1.76 | 0.57 |
| 4.10 | 1.04 | −0.25 |
| 4.20 | −1.64 | −1.01 |
| 4.30 | −2.27 | −0.50 |
| 4.40 | −2.00 | −0.06 |
| 4.50 | −1.59 | 0.29 |
| 4.60 | −1.65 | −0.62 |
| 4.70 | −1.92 | −0.90 |
| 4.80 | −2.38 | −0.71 |
| 4.90 | −2.52 | 1.25 |
| 5.00 | −2.28 | 2.53 |
| 5.10 | −1.25 | 2.80 |
| 5.20 | 0.22 | 3.25 |
| 5.30 | −0.65 | 2.36 |
| 5.40 | −2.15 | 0.55 |
| 5.50 | −1.51 | 0.24 |
| 5.60 | −0.66 | 0.95 |
| 5.70 | 1.90 | 0.63 |
| 5.80 | 4.16 | −0.10 |
| 5.90 | 1.95 | −0.72 |
| 6.00 | 0.78 | −0.95 |
| 6.10 | 0.25 | −0.73 |
| 6.20 | −1.10 | −1.67 |
| 6.30 | 0.83 | −2.52 |
| 6.40 | 2.99 | −2.60 |
| 6.50 | 0.19 | −3.09 |
| 6.60 | −1.24 | −2.27 |
| 6.70 | 1.93 | 0.37 |
| 6.80 | 4.79 | 2.28 |
| 6.90 | 2.05 | 1.92 |
| 7.00 | 0.02 | 0.99 |
| 7.10 | −0.47 | 0.87 |
| 7.20 | −0.34 | 1.70 |
| 7.30 | 1.35 | 1.61 |
| 7.40 | 1.15 | −0.07 |
| 7.50 | −0.16 | −0.07 |
| 7.60 | −2.61 | 0.44 |
| 7.70 | −4.45 | 0.11 |
| 7.80 | −3.93 | −0.87 |
| 7.90 | −1.92 | −1.43 |
| 8.00 | −1.87 | −1.46 |

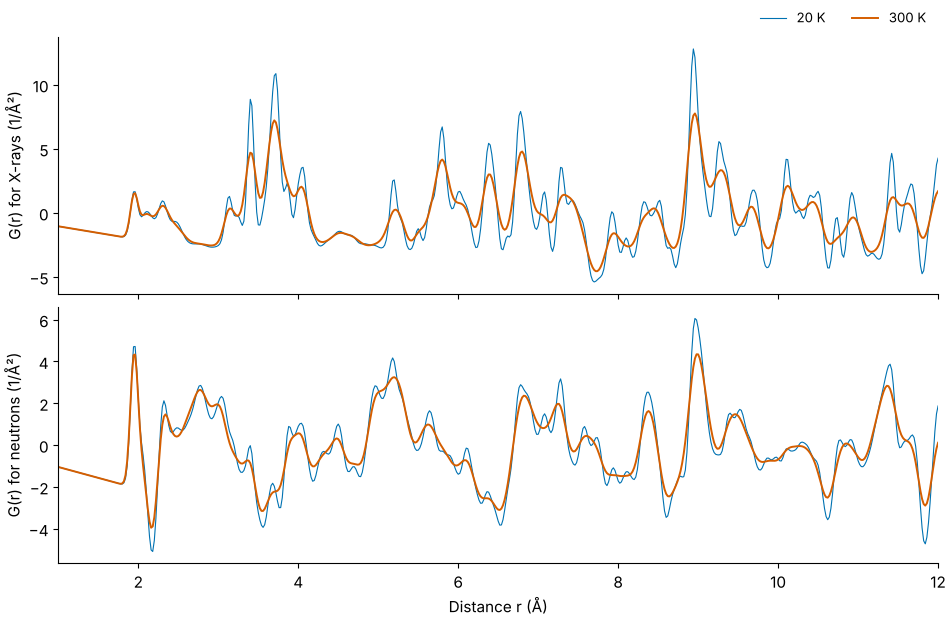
The reduced pair distribution function of S3 at 20 and 300 K, weighted for X-rays and for neutrons. The peaks' widths come from harmonic vibration alone, with no instrument's blur.

#### Kinetic energies and isotopes

An atom's kinetic energy K is half of its share of every mode's energy, and its mean force constant is its mass times its mean square angular frequency. K exceeds the classical 3kT/2 by an amount that, when hot, goes as the force constant over the mass, so among one element's sites the stiffest draws the heavy isotopes most. Modes too soft to count elsewhere are given their classical energy here. For a nominal isotope one unit heavier than the element's mean mass m, whether or not it has one, ln β = (K/kT − 3/2)/(m + 1), to first order in the mass. For the first site below at 300 K that is (54.510/25.852 − 1.5)/(16.00 + 1) = 35.80×10⁻³. Between two phases at equilibrium the difference of their 1000 ln β is the vibrational part of the fractionation, per thousand. In the heaviest elements the nucleus's size matters more.

| Element | Atoms | Nearest neighbour (Å) | K at 20 K (meV) | K at 300 K | K at 600 K | Force constant (N/m) | 1000 ln β at 300 K | At 600 K |
| --- | --- | --- | --- | --- | --- | --- | --- | --- |
| O | 4 | 1.958 | 42.722 | 54.510 | 86.065 | 222 | 35.80 | 9.68 |
| O | 4 | 1.957 | 43.952 | 55.344 | 86.547 | 235 | 37.70 | 10.23 |
| O | 4 | 1.939 | 41.554 | 54.195 | 85.977 | 221 | 35.08 | 9.58 |
| O | 4 | 2.064 | 40.308 | 52.793 | 85.066 | 195 | 31.89 | 8.55 |
| O | 4 | 1.946 | 38.015 | 52.326 | 84.893 | 192 | 30.83 | 8.35 |
| Mn | 4 | 2.132 | 19.138 | 42.283 | 79.351 | 158 | 2.42 | 0.62 |
| Sb | 4 | 1.939 | 22.549 | 44.361 | 80.509 | 582 | 1.76 | 0.47 |
| Gd | 4 | 2.298 | 12.537 | 40.470 | 78.419 | 217 | 0.41 | 0.11 |

### Limits

The motion is harmonic, so the peaks are symmetric. These values have no error bar of their own. The potential has no spins, so magnetic order, its heat capacity and its coupling to the lattice are left out. No separate long-range electric term is added to the phonons, so the splitting of longitudinal from transverse optical modes is missing at Γ and rough near it. Neutrons are strongly absorbed by natural Gd, and that absorption is left out.

## Optical properties of GdMnSbO5 in polymorph S3

It is one ordered structure, in space group P212121.

#### Set-up

The cell has 32 atoms, and these vectors in Å, which fix the axes x, y and z and all fractional coordinates: a₁ = (5.2002, 0.0000, 0.0000); a₂ = (0.0000, 7.2856, 0.0000); a₃ = (0.0000, 0.0000, 10.2257). The ground state is that of r²SCAN+rVV10 in VASP, at 600 eV on a 3×3×2 mesh, with 312 valence electrons. A Hubbard U − J of 1.8 eV on the d shell of Mn and 4.7 eV on the f shell of Gd is added, as calculated in VASP for this composition (for Mn chosen within the range tried to match HSE06's moment; for Gd from linear response), and the structure is kept as it was relaxed, without a U and with the relaxation's own spins. The spins are in the lowest collinear order that was found for a cell of 32 atoms, with opposed sublattices.

```
       N       E                     dE             d eps       ncg     rms          rms(c)
DAV:   1     0.923949935246E+04    0.92395E+04   -0.97283E+04 11712   0.126E+04
DAV:   2     0.371224920895E+04   -0.55273E+04   -0.46877E+04  9297   0.258E+03
DAV:   3     0.817664597065E+03   -0.28946E+04   -0.27202E+04  9933   0.958E+02
DAV:   4    -0.147296814489E+03   -0.96496E+03   -0.88174E+03 12176   0.636E+02
DAV:   5    -0.449718738368E+03   -0.30242E+03   -0.26810E+03 12515   0.526E+02
DAV:   6    -0.556832878305E+03   -0.10711E+03   -0.10187E+03 12608   0.345E+02    0.885E+02
DAV:   7    -0.496475216526E+03    0.60358E+02   -0.47345E+02 12488   0.244E+02    0.184E+02
DAV:   8    -0.507983019196E+03   -0.11508E+02   -0.14228E+02 12600   0.153E+02    0.159E+02
DAV:   9    -0.510667170240E+03   -0.26842E+01   -0.91187E+01 12576   0.108E+02    0.574E+01
DAV:  10    -0.514382081323E+03   -0.37149E+01   -0.44597E+01 12598   0.684E+01    0.449E+01
DAV:  11    -0.515879333145E+03   -0.14973E+01   -0.14616E+01 12592   0.448E+01    0.382E+01
DAV:  12    -0.516532946561E+03   -0.65361E+00   -0.62002E+00 12608   0.251E+01    0.402E+01
DAV:  13    -0.516589451895E+03   -0.56505E-01   -0.24932E+00 12448   0.181E+01    0.262E+01
DAV:  14    -0.517506030924E+03   -0.91658E+00   -0.57482E+00 11976   0.338E+01    0.985E+01
DAV:  15    -0.517430428612E+03    0.75602E-01   -0.23804E+00 12248   0.192E+01    0.647E+01
DAV:  16    -0.517015077519E+03    0.41535E+00   -0.87355E-01 12296   0.114E+01    0.259E+01
DAV:  17    -0.517030301865E+03   -0.15224E-01   -0.12570E+00 12568   0.940E+00    0.222E+00
DAV:  18    -0.517063564024E+03   -0.33262E-01   -0.42378E-01 12256   0.849E+00    0.372E+00
DAV:  19    -0.517080586919E+03   -0.17023E-01   -0.17345E-01 12600   0.379E+00    0.514E+00
DAV:  20    -0.517091995193E+03   -0.11408E-01   -0.12074E-01 12512   0.350E+00    0.663E+00
DAV:  21    -0.517099857997E+03   -0.78628E-02   -0.87031E-02 12608   0.262E+00    0.233E+00
DAV:  22    -0.517106170467E+03   -0.63125E-02   -0.66097E-02 12560   0.245E+00    0.140E+00
DAV:  23    -0.517110791189E+03   -0.46207E-02   -0.49876E-02 12528   0.212E+00    0.120E+00
DAV:  24    -0.517115160998E+03   -0.43698E-02   -0.44087E-02 12608   0.169E+00    0.231E-01
DAV:  25    -0.517118649817E+03   -0.34888E-02   -0.34785E-02 12576   0.166E+00    0.679E-01
DAV:  26    -0.517121349715E+03   -0.26999E-02   -0.27088E-02 12608   0.133E+00    0.767E-01
DAV:  27    -0.517123593616E+03   -0.22439E-02   -0.22301E-02 12576   0.123E+00    0.970E-01
DAV:  28    -0.517125373246E+03   -0.17796E-02   -0.17870E-02 12552   0.109E+00    0.913E-01
DAV:  29    -0.517126798651E+03   -0.14254E-02   -0.14273E-02 12608   0.962E-01    0.948E-01
DAV:  30    -0.517127962230E+03   -0.11636E-02   -0.11266E-02 12496   0.828E-01    0.111E+00
DAV:  31    -0.517128713897E+03   -0.75167E-03   -0.87461E-03 12504   0.773E-01    0.705E-01
DAV:  32    -0.517129352773E+03   -0.63888E-03   -0.71172E-03 12424   0.677E-01    0.337E-01
DAV:  33    -0.517129922564E+03   -0.56979E-03   -0.53408E-03 12464   0.620E-01    0.367E-01
DAV:  34    -0.517130349397E+03   -0.42683E-03   -0.42979E-03 12584   0.504E-01    0.354E-01
DAV:  35    -0.517130698908E+03   -0.34951E-03   -0.34777E-03 12400   0.465E-01    0.297E-01
DAV:  36    -0.517130958149E+03   -0.25924E-03   -0.27831E-03 12392   0.430E-01    0.216E-01
DAV:  37    -0.517131192559E+03   -0.23441E-03   -0.23607E-03 12272   0.395E-01    0.187E-01
DAV:  38    -0.517131403011E+03   -0.21045E-03   -0.19306E-03 11872   0.395E-01    0.165E-01
DAV:  39    -0.517131729448E+03   -0.32644E-03   -0.17784E-03 11200   0.409E-01    0.442E-01
DAV:  40    -0.517132097243E+03   -0.36780E-03   -0.15680E-03 11608   0.363E-01    0.677E-01
DAV:  41    -0.517132337173E+03   -0.23993E-03   -0.12699E-03 12296   0.270E-01    0.752E-01
DAV:  42    -0.517132396888E+03   -0.59715E-04   -0.10193E-03 12264   0.248E-01    0.656E-01
DAV:  43    -0.517132481309E+03   -0.84420E-04   -0.78148E-04 11792   0.196E-01    0.647E-01
DAV:  44    -0.517132547030E+03   -0.65721E-04   -0.59271E-04 10696   0.176E-01    0.633E-01
DAV:  45    -0.517132648403E+03   -0.10137E-03   -0.47890E-04 10032   0.158E-01    0.653E-01
DAV:  46    -0.517132737646E+03   -0.89243E-04   -0.38695E-04  9264   0.143E-01    0.689E-01
DAV:  47    -0.517132708419E+03    0.29227E-04   -0.30284E-04  9008   0.124E-01    0.630E-01
DAV:  48    -0.517132685630E+03    0.22789E-04   -0.23619E-04  8328   0.115E-01    0.594E-01
DAV:  49    -0.517132839819E+03   -0.15419E-03   -0.21104E-04  8392   0.131E-01    0.654E-01
DAV:  50    -0.517132730771E+03    0.10905E-03   -0.16361E-04  8176   0.125E-01    0.592E-01
DAV:  51    -0.517132749452E+03   -0.18681E-04   -0.12161E-04  6872   0.700E-02    0.595E-01
DAV:  52    -0.517132777547E+03   -0.28095E-04   -0.97846E-05  6688   0.728E-02    0.572E-01
DAV:  53    -0.517132770692E+03    0.68546E-05   -0.75870E-05  6424   0.638E-02
   1 F= -.51713277E+03 E0= -.51713277E+03  d E =-.133911E-64  mag=     0.0000
```

Its density was then held while many empty bands were found on other meshes. ε₂ is the sum of the squared dipoles of all the vertical transitions at each energy, broadened by Gaussians of 0.1 eV, since tetrahedra need too much memory in so large a cell. This treats electrons and holes as independent, so it has no excitons, no local fields and no transitions that need a phonon. These are the optical run's main settings.

```
ENCUT = 600
NBANDS = 277
ISMEAR = 0
SIGMA = 0.1
ISPIN = 2
LDAU = True
LDAUL = -1 2 -1 3
LDAUU = 0.0 1.8 0.0 4.7
METAGGA = R2SCAN
LUSE_VDW = True
BPARAM = 11.95
CPARAM = 0.0093
ICHARG = 11
LOPTICS = True
OMEGAMAX = 120
NEDOS = 12001
CSHIFT = 1e-06
```

#### Convergence

Both meshes are moved off Γ by half a step, along each axis that has more than one point. A point that lies right on a light band's edge gives that edge too much weight, and here the edge is at Γ.

On the 4×3×2 mesh VASP's real part begins with the static tensor:

```
  frequency dependent      REAL DIELECTRIC FUNCTION (independent particle, no local field effects) density-density
     E(ev)        X           Y           Z
    0.000000    4.286949    4.259749    4.448261
```

On the 5×4×3 mesh VASP's real part begins with the static tensor:

```
  frequency dependent      REAL DIELECTRIC FUNCTION (independent particle, no local field effects) density-density
     E(ev)        X           Y           Z
    0.000000    4.291381    4.258611    4.444303
```

| Mesh | Distinct points | Bands | Complete to (eV) | Least direct gap (eV) | ε₁(0) along x | Along y | Along z | Mean |
| --- | --- | --- | --- | --- | --- | --- | --- | --- |
| 4×3×2 | 4 | 288 | 21.61 | 2.034 | 4.287 | 4.259 | 4.448 | 4.331 |
| 5×4×3 | 12 | 288 | 21.72 | 1.847 | 4.291 | 4.258 | 4.444 | 4.331 |

A run is complete up to its top band's lowest level, measured from the valence top. VASP rounds the number of bands up to suit its processors, so two meshes can have unlike numbers. The finer mesh is the one used from here on. As a check, the static limit was also summed directly from the dipoles at the mesh's points, as ε = 1 + (8π e²/V) Σ w r²/ΔE, where r² is the squared dipole as a mean over x, y and z, with e² = 14.400 eV Å, V = 387.41 Å³ and w each point's weight with its spins. That gives 4.331, against 4.331 from VASP. Up to 19 eV, where both runs are complete, this sum is 4.024 on the coarser mesh and 4.024 on the finer. The table shows how this sum and the oscillator strengths build up with the transitions' energy.

| Up to (eV) | ε₁(0) so far | Electrons' worth of strength |
| --- | --- | --- |
| 2 | 1.015 | 0.01 |
| 3 | 1.196 | 0.36 |
| 4 | 1.315 | 0.78 |
| 5 | 1.472 | 1.71 |
| 6 | 1.698 | 3.63 |
| 7 | 1.976 | 6.95 |
| 8 | 2.328 | 12.55 |
| 9 | 2.709 | 20.29 |
| 10 | 3.060 | 29.16 |
| 12 | 3.461 | 42.54 |
| 14 | 3.682 | 52.97 |
| 16 | 3.843 | 63.08 |
| 18 | 3.974 | 73.63 |
| 20 | 4.065 | 82.88 |
| 22 | 4.129 | 90.77 |
| 24 | 4.177 | 97.85 |
| 26 | 4.213 | 104.10 |
| 28 | 4.252 | 112.14 |
| 30 | 4.281 | 118.89 |
| all | 4.331 | 143.12 |

A complete set of bands would give about the cell's 312 electrons, so 169 are missing, all in transitions above 21.72 eV. One electron's strength at the energy ΔE adds (4π e² ħ²/mV)/ΔE² = 3.56 eV²/ΔE² to the static permittivity. So the permittivity here is too low, by at most 169 × 3.56/21.72² = 1.27, and by less as far as those transitions lie higher.

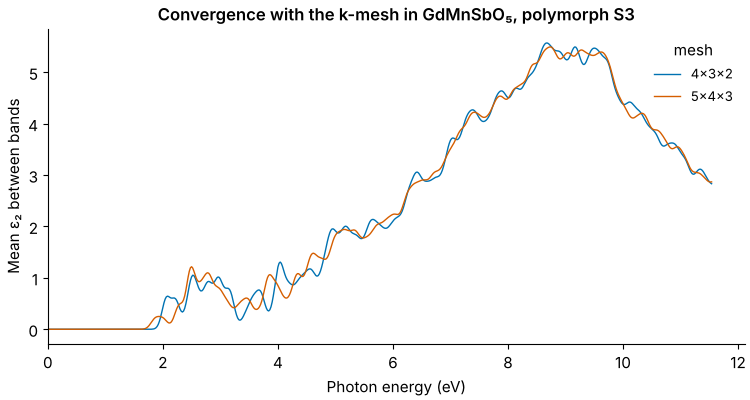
The mean ε₂ of transitions between bands on each k-mesh, as calculated, with no shift and no further smoothing.

#### The gap

The band edges were sought on the finer mesh and in a further run at the held density, at Γ and at the points where the band edges lay without a U. These are VASP's levels in eV round the gap, where the edges and the least direct gap lie.

```
 spin component 1
 k-point     2 :       0.0000    0.0000    0.0000
  band No.  band energies     occupation
    155       6.3425      1.00000
    156       6.4548      1.00000
    157       8.0042      0.00000
    158       8.9683      0.00000
```

So r²SCAN+rVV10+U has the valence top at Γ, spin 1 and the conduction bottom at Γ, spin 1, and its gap is 8.0042 − 6.4548 = 1.549 eV. The least direct gap is 1.549 eV, at Γ, spin 1.

A semilocal functional tends to make gaps too narrow, so the levels were calculated again in the hybrid HSE06, with no U. A gap needs fewer k-points than a spectrum does. It was run at 500 eV on a 3×2×2 mesh, with the points where the band edges lay without a U added at no weight where the mesh lacks them. r²SCAN+U was run first with the same settings and no rVV10, to give the starting orbitals and a gap to compare with.

```
 spin component 1
 k-point     1 :       0.0000    0.0000    0.0000
  band No.  band energies     occupation
    155       6.3535      1.00000
    156       6.4646      1.00000
    157       8.0481      0.00000
    158       8.9919      0.00000
 k-point     2 :       0.3333    0.0000    0.0000
  band No.  band energies     occupation
    155       6.3825      1.00000
    156       6.4620      1.00000
    157       9.0376      0.00000
    158       9.3174      0.00000
 k-point     3 :       0.0000    0.5000    0.0000
  band No.  band energies     occupation
    155       6.3536      1.00000
    156       6.4508      1.00000
    157       8.8045      0.00000
    158       8.8508      0.00000
 k-point     4 :       0.3333    0.5000    0.0000
  band No.  band energies     occupation
    155       6.3598      1.00000
    156       6.3744      1.00000
    157       9.2402      0.00000
    158       9.2686      0.00000
 k-point     5 :       0.0000    0.0000    0.5000
  band No.  band energies     occupation
    155       6.3992      1.00000
    156       6.3992      1.00000
    157       8.5925      0.00000
    158       8.5925      0.00000
 k-point     6 :       0.3333    0.0000    0.5000
  band No.  band energies     occupation
    155       6.4214      1.00000
    156       6.4214      1.00000
    157       9.2058      0.00000
    158       9.2058      0.00000
 k-point     7 :       0.0000    0.5000    0.5000
  band No.  band energies     occupation
    155       6.3960      1.00000
    156       6.3960      1.00000
    157       8.8694      0.00000
    158       8.8694      0.00000
 k-point     8 :       0.3333    0.5000    0.5000
  band No.  band energies     occupation
    155       6.3603      1.00000
    156       6.3603      1.00000
    157       9.2714      0.00000
    158       9.2714      0.00000
 spin component 2
 k-point     1 :       0.0000    0.0000    0.0000
  band No.  band energies     occupation
    155       6.3535      1.00000
    156       6.4646      1.00000
    157       8.0481      0.00000
    158       8.9919      0.00000
 k-point     2 :       0.3333    0.0000    0.0000
  band No.  band energies     occupation
    155       6.3825      1.00000
    156       6.4620      1.00000
    157       9.0376      0.00000
    158       9.3174      0.00000
 k-point     3 :       0.0000    0.5000    0.0000
  band No.  band energies     occupation
    155       6.3536      1.00000
    156       6.4508      1.00000
    157       8.8045      0.00000
    158       8.8508      0.00000
 k-point     4 :       0.3333    0.5000    0.0000
  band No.  band energies     occupation
    155       6.3598      1.00000
    156       6.3744      1.00000
    157       9.2402      0.00000
    158       9.2686      0.00000
 k-point     5 :       0.0000    0.0000    0.5000
  band No.  band energies     occupation
    155       6.3992      1.00000
    156       6.3992      1.00000
    157       8.5925      0.00000
    158       8.5925      0.00000
 k-point     6 :       0.3333    0.0000    0.5000
  band No.  band energies     occupation
    155       6.4214      1.00000
    156       6.4214      1.00000
    157       9.2058      0.00000
    158       9.2058      0.00000
 k-point     7 :       0.0000    0.5000    0.5000
  band No.  band energies     occupation
    155       6.3960      1.00000
    156       6.3960      1.00000
    157       8.8694      0.00000
    158       8.8694      0.00000
 k-point     8 :       0.3333    0.5000    0.5000
  band No.  band energies     occupation
    155       6.3603      1.00000
    156       6.3603      1.00000
    157       9.2714      0.00000
    158       9.2714      0.00000
```

Its gap is 8.0481 − 6.4646 = 1.583 eV, and its least direct gap among these few points 1.583 eV. The hybrid then took these settings and cycles.

```
ENCUT = 500
NBANDS = 164
ISPIN = 2
GGA = PE
LHFCALC = True
HFSCREEN = 0.20787
PRECFOCK = Fast
```

```
       N       E                     dE             d eps       ncg     rms          rms(c)
DAV:   1    -0.383686294888E+03   -0.38369E+03   -0.61860E+00  9680   0.228E+01    0.718E+01
DAV:   2    -0.383854268227E+03   -0.16797E+00   -0.15826E+00 10424   0.123E+01    0.604E+01
DAV:   3    -0.383870289124E+03   -0.16021E-01   -0.27722E-01  9240   0.637E+00    0.458E+01
DAV:   4    -0.383884448260E+03   -0.14159E-01   -0.17801E-01  9324   0.320E+00    0.375E+01
DAV:   5    -0.383889719661E+03   -0.52714E-02   -0.61388E-02  8960   0.254E+00    0.282E+01
DAV:   6    -0.383891609157E+03   -0.18895E-02   -0.29693E-02  7128   0.161E+00    0.213E+01
DAV:   7    -0.383892447388E+03   -0.83823E-03   -0.18339E-02  6408   0.127E+00    0.160E+01
DAV:   8    -0.383892748513E+03   -0.30113E-03   -0.96145E-03  4104   0.953E-01    0.120E+01
DAV:   9    -0.383893039355E+03   -0.29084E-03   -0.73398E-03  3464   0.840E-01    0.906E+00
DAV:  10    -0.383893385430E+03   -0.34607E-03   -0.60459E-03  3400   0.752E-01    0.681E+00
DAV:  11    -0.383893771635E+03   -0.38620E-03   -0.54142E-03  3540   0.720E-01    0.520E+00
DAV:  12    -0.383894133725E+03   -0.36209E-03   -0.43715E-03  3392   0.689E-01    0.391E+00
DAV:  13    -0.383894477907E+03   -0.34418E-03   -0.38658E-03  3448   0.633E-01    0.297E+00
DAV:  14    -0.383894781030E+03   -0.30312E-03   -0.31994E-03  3392   0.642E-01
   1 F= -.38389478E+03 E0= -.38389478E+03  d E =-.355776E-11  mag=    -0.0000
```

These are its levels at every point that was run.

```
 spin component 1
 k-point     1 :       0.0000    0.0000    0.0000
  band No.  band energies     occupation
    155       5.5649      1.00000
    156       5.6821      1.00000
    157       8.2539      0.00000
    158       9.2461      0.00000
 k-point     2 :       0.3333    0.0000    0.0000
  band No.  band energies     occupation
    155       5.6028      1.00000
    156       5.6863      1.00000
    157       9.2957      0.00000
    158       9.6022      0.00000
 k-point     3 :       0.0000    0.5000    0.0000
  band No.  band energies     occupation
    155       5.5693      1.00000
    156       5.6694      1.00000
    157       9.0519      0.00000
    158       9.1030      0.00000
 k-point     4 :       0.3333    0.5000    0.0000
  band No.  band energies     occupation
    155       5.5678      1.00000
    156       5.5886      1.00000
    157       9.5252      0.00000
    158       9.5552      0.00000
 k-point     5 :       0.0000    0.0000    0.5000
  band No.  band energies     occupation
    155       5.6127      1.00000
    156       5.6128      1.00000
    157       8.8230      0.00000
    158       8.8230      0.00000
 k-point     6 :       0.3333    0.0000    0.5000
  band No.  band energies     occupation
    155       5.6428      1.00000
    156       5.6428      1.00000
    157       9.4851      0.00000
    158       9.4852      0.00000
 k-point     7 :       0.0000    0.5000    0.5000
  band No.  band energies     occupation
    155       5.6127      1.00000
    156       5.6127      1.00000
    157       9.1296      0.00000
    158       9.1296      0.00000
 k-point     8 :       0.3333    0.5000    0.5000
  band No.  band energies     occupation
    155       5.5696      1.00000
    156       5.5696      1.00000
    157       9.5618      0.00000
    158       9.5618      0.00000
 spin component 2
 k-point     1 :       0.0000    0.0000    0.0000
  band No.  band energies     occupation
    155       5.5649      1.00000
    156       5.6821      1.00000
    157       8.2539      0.00000
    158       9.2461      0.00000
 k-point     2 :       0.3333    0.0000    0.0000
  band No.  band energies     occupation
    155       5.6028      1.00000
    156       5.6863      1.00000
    157       9.2957      0.00000
    158       9.6022      0.00000
 k-point     3 :       0.0000    0.5000    0.0000
  band No.  band energies     occupation
    155       5.5693      1.00000
    156       5.6694      1.00000
    157       9.0519      0.00000
    158       9.1030      0.00000
 k-point     4 :       0.3333    0.5000    0.0000
  band No.  band energies     occupation
    155       5.5678      1.00000
    156       5.5886      1.00000
    157       9.5252      0.00000
    158       9.5552      0.00000
 k-point     5 :       0.0000    0.0000    0.5000
  band No.  band energies     occupation
    155       5.6127      1.00000
    156       5.6127      1.00000
    157       8.8230      0.00000
    158       8.8230      0.00000
 k-point     6 :       0.3333    0.0000    0.5000
  band No.  band energies     occupation
    155       5.6428      1.00000
    156       5.6428      1.00000
    157       9.4851      0.00000
    158       9.4851      0.00000
 k-point     7 :       0.0000    0.5000    0.5000
  band No.  band energies     occupation
    155       5.6127      1.00000
    156       5.6127      1.00000
    157       9.1296      0.00000
    158       9.1296      0.00000
 k-point     8 :       0.3333    0.5000    0.5000
  band No.  band energies     occupation
    155       5.5696      1.00000
    156       5.5696      1.00000
    157       9.5618      0.00000
    158       9.5618      0.00000
```

The valence top lies at (0.333, 0, 0) in spin 1 and the conduction bottom at Γ in spin 1, so the gap is 8.2539 − 5.6863 = 2.568 eV. Among these points the least direct gap is 2.572 eV, at Γ. At the same settings the hybrid thus changes the gap by +0.984 eV. Those settings, with no rVV10, a lower cutoff and fewer points, take the gap from r²SCAN+rVV10+U's 1.549 to 1.583 eV, which no error bar here covers. Against the gap of the spectrum's own bands, HSE06's lies 2.5676 − 1.5494 = 1.0182 eV higher. Moving all their empty levels up by that puts their least direct gap at 1.549 + 1.018 = 2.57 eV.

These are the gaps within each spin, from the levels of those two runs.

| Spin | r²SCAN+U (eV) | HSE06 (eV) | Change |
| --- | --- | --- | --- |
| 1 | 1.584 | 2.568 | +0.984 |
| 2 | 1.584 | 2.568 | +0.984 |

For an error bar both were run again on a 2×2×1 mesh. First r²SCAN+U, then HSE06:

```
 spin component 1
 k-point     1 :       0.0000    0.0000    0.0000
  band No.  band energies     occupation
    155       6.3501      1.00000
    156       6.4624      1.00000
    157       8.0504      0.00000
    158       8.9947      0.00000
```

```
 spin component 1
 k-point     1 :       0.0000    0.0000    0.0000
  band No.  band energies     occupation
    155       5.5603      1.00000
    156       5.6803      1.00000
    157       8.2649      0.00000
    158       9.2530      0.00000
```

Here the gaps are 8.0504 − 6.4624 = 1.588 eV and 8.2649 − 5.6803 = 2.585 eV, so the hybrid's change is +0.997 eV. HSE06's gaps on the two meshes differ by |2.5676 − 2.5846| = 0.0170 eV.

Heavy atoms' orbitals make up part of the band edges, but the run with spin–orbit coupling gave no result, because the electrons didn't settle.

#### Which transitions are allowed

A transition's oscillator strength along an axis is f = ΔE |r|² / (ħ²/2m), with r the dipole between its two states, read from VASP's file WAVEDER. It is added up over degenerate levels, for one spin. ħ²/2m is 3.810 eV Å². Here and below, physical constants are CODATA's. V1 is the highest filled band and C1 the lowest empty one. Here a transition counts as allowed if f reaches 0.05 along some axis, as forbidden if it stays under 0.001, and as weak in between. These are the lowest at the points of the further run, among those from at most the 11 highest filled bands to at most the 7 lowest empty ones, with r²SCAN+rVV10+U's own energies.

At (0.1, 0.125, 0.167):

| ΔE (eV) | Spin | From | To | r² along x, y, z (Å²) | f along x | f along y | f along z | Kind |
| --- | --- | --- | --- | --- | --- | --- | --- | --- |
| 1.847 | 2 | V1 (Mn d 64% and O p 32%) | C1 (O p 36%, Sb s 30% and O s 19%) | 0.0168, 0.1664, 0.0592 | 0.0082 | 0.0806 | 0.0287 | allowed |
| 1.866 | 1 | V1 (Mn d 63% and O p 32%) | C1 (O p 36%, Sb s 30% and O s 19%) | 0.0691, 0.0116, 0.0529 | 0.0338 | 0.0057 | 0.0259 | weak |
| 1.920 | 2 | V2 (Mn d 65% and O p 31%) | C1 (O p 36%, Sb s 30% and O s 19%) | 0.0629, 0.1482, 0.0068 | 0.0317 | 0.0747 | 0.0034 | allowed |
| 1.950 | 1 | V2 (Mn d 64% and O p 31%) | C1 (O p 36%, Sb s 30% and O s 19%) | 0.0217, 0.0563, 0.0094 | 0.0111 | 0.0288 | 0.0048 | weak |
| 2.021 | 2 | V3 (Mn d 61% and O p 35%) | C1 (O p 36%, Sb s 30% and O s 19%) | 0.0136, 0.0070, 0.1848 | 0.0072 | 0.0037 | 0.0980 | allowed |
| 2.024 | 1 | V3 (Mn d 61% and O p 35%) | C1 (O p 36%, Sb s 30% and O s 19%) | 0.0210, 0.0055, 0.1856 | 0.0111 | 0.0029 | 0.0986 | allowed |
| 2.173 | 2 | V4 (Mn d 63% and O p 30%) | C1 (O p 36%, Sb s 30% and O s 19%) | 0.0491, 0.0285, 0.0010 | 0.0280 | 0.0163 | 0.0006 | weak |
| 2.218 | 1 | V4 (Mn d 64% and O p 29%) | C1 (O p 36%, Sb s 30% and O s 19%) | 0.0375, 0.0007, 0.0202 | 0.0218 | 0.0004 | 0.0117 | weak |
| 2.511 | 2 | V1 (Mn d 64% and O p 32%) | C2 (O p 41% and Sb s 30%) | 0.0100, 0.1237, 0.0036 | 0.0066 | 0.0815 | 0.0024 | allowed |
| 2.537 | 1 | V1 (Mn d 63% and O p 32%) | C2 (O p 41% and Sb s 30%) | 0.0042, 0.0919, 0.0063 | 0.0028 | 0.0612 | 0.0042 | allowed |
| 2.584 | 2 | V2 (Mn d 65% and O p 31%) | C2 (O p 41% and Sb s 30%) | 0.0422, 0.0807, 0.0110 | 0.0286 | 0.0547 | 0.0075 | allowed |
| 2.620 | 1 | V2 (Mn d 64% and O p 31%) | C2 (O p 41% and Sb s 30%) | 0.0103, 0.0022, 0.0039 | 0.0070 | 0.0015 | 0.0027 | weak |

At Γ:

| ΔE (eV) | Spin | From | To | r² along x, y, z (Å²) | f along x | f along y | f along z | Kind |
| --- | --- | --- | --- | --- | --- | --- | --- | --- |
| 1.549 | 1 | V1 (Mn d 63% and O p 33%) | C1 (O p 31%, Sb s 31% and O s 23%) | 0.0000, 0.0000, 0.0461 | 0.0000 | 0.0000 | 0.0188 | weak |
| 1.549 | 2 | V1 (Mn d 63% and O p 33%) | C1 (O p 31%, Sb s 31% and O s 23%) | 0.0000, 0.0000, 0.0461 | 0.0000 | 0.0000 | 0.0188 | weak |
| 1.662 | 1 | V2 (Mn d 65% and O p 30%) | C1 (O p 31%, Sb s 31% and O s 23%) | 0.0986, 0.1678, 0.0000 | 0.0430 | 0.0732 | 0.0000 | allowed |
| 1.662 | 2 | V2 (Mn d 65% and O p 30%) | C1 (O p 31%, Sb s 31% and O s 23%) | 0.0987, 0.1677, 0.0000 | 0.0430 | 0.0732 | 0.0000 | allowed |
| 1.713 | 1 | V3 (Mn d 60% and O p 36%) | C1 (O p 31%, Sb s 31% and O s 23%) | 0.0000, 0.0000, 0.1168 | 0.0000 | 0.0000 | 0.0525 | allowed |
| 1.713 | 2 | V3 (Mn d 60% and O p 36%) | C1 (O p 31%, Sb s 31% and O s 23%) | 0.0000, 0.0000, 0.1168 | 0.0000 | 0.0000 | 0.0525 | allowed |
| 1.946 | 1 | V4 (Mn d 64% and O p 28%) | C1 (O p 31%, Sb s 31% and O s 23%) | 0.0879, 0.0050, 0.0000 | 0.0449 | 0.0025 | 0.0000 | weak |
| 1.946 | 2 | V4 (Mn d 64% and O p 28%) | C1 (O p 31%, Sb s 31% and O s 23%) | 0.0879, 0.0050, 0.0000 | 0.0449 | 0.0025 | 0.0000 | weak |
| 2.513 | 1 | V1 (Mn d 63% and O p 33%) | C2 (O p 41% and Sb s 30%) | 0.0047, 0.1357, 0.0000 | 0.0031 | 0.0895 | 0.0000 | allowed |
| 2.513 | 2 | V1 (Mn d 63% and O p 33%) | C2 (O p 41% and Sb s 30%) | 0.0047, 0.1358, 0.0000 | 0.0031 | 0.0896 | 0.0000 | allowed |
| 2.626 | 1 | V2 (Mn d 65% and O p 30%) | C2 (O p 41% and Sb s 30%) | 0.0000, 0.0000, 0.0007 | 0.0000 | 0.0000 | 0.0005 | forbidden |
| 2.626 | 2 | V2 (Mn d 65% and O p 30%) | C2 (O p 41% and Sb s 30%) | 0.0000, 0.0000, 0.0007 | 0.0000 | 0.0000 | 0.0005 | forbidden |

The lowest transition, at Γ, goes from Mn d 63% and O p 33% to O p 31%, Sb s 31% and O s 23%. It is weak, with f = 0.019 along z. The lowest allowed one at the points listed lies 0.113 eV higher, at Γ.

#### The spectrum

These are rows of VASP's imaginary part, every 0.1 eV and then every 0.5, on the 5×4×3 mesh, from just under the gap, before any shift.

```
  frequency dependent IMAGINARY DIELECTRIC FUNCTION (independent particle, no local field effects) density-density
     E(ev)      X         Y         Z
    1.300000    0.000000    0.000000    0.000000
    1.400000    0.000000    0.000000    0.000000
    1.500000    0.000000    0.000001    0.000000
    1.600000    0.000111    0.000434    0.000199
    1.700000    0.007654    0.023491    0.011412
    1.800000    0.083593    0.200826    0.096086
    1.900000    0.175589    0.358363    0.208038
    2.000000    0.109204    0.169745    0.416655
    2.100000    0.085184    0.066831    0.238506
    2.200000    0.314501    0.353263    0.124095
    2.300000    0.569935    0.678167    0.253677
    2.400000    0.600969    0.915106    0.836883
    2.500000    0.790644    1.550225    1.247610
    2.600000    0.623413    1.117856    1.068262
    2.700000    0.534381    1.261220    1.245256
    2.800000    0.573443    1.594066    1.098032
    2.900000    0.411130    0.758962    1.462400
    3.000000    0.448168    0.387089    1.458940
    3.100000    0.563136    0.644442    0.573380
    3.200000    0.420772    0.603670    0.295952
    3.300000    0.434997    0.438798    0.569238
    3.400000    0.446712    0.320902    0.942836
    3.500000    0.284780    0.319508    1.114364
    3.600000    0.162393    0.393364    0.640907
    3.700000    0.151607    0.486897    0.820553
    3.800000    0.301388    0.684827    1.844426
    3.900000    0.504549    1.158791    1.435652
    4.000000    0.467328    1.279745    0.798882
    4.100000    0.459271    0.580452    0.873244
    4.200000    0.570785    0.593294    0.854338
    4.300000    0.807647    1.113943    1.152654
    4.400000    0.906239    1.103162    1.044566
    4.500000    1.015550    1.019368    1.424016
    4.600000    1.529171    1.365349    1.534176
    4.700000    1.649811    1.366799    1.273284
    4.800000    1.506027    1.143955    1.454356
    4.900000    1.625583    1.189194    1.743858
    5.000000    2.024694    1.518710    1.937488
    5.100000    2.127427    1.714989    1.901309
    5.200000    2.028601    1.771876    1.967240
    5.300000    2.104178    1.685459    2.000785
    5.400000    2.216232    1.491483    1.837248
    5.500000    2.140073    1.479142    1.720302
    5.600000    2.258363    1.514993    1.861632
    5.700000    2.564991    1.461870    1.987281
    5.800000    2.516984    1.605581    2.041453
    5.900000    2.341110    1.819258    2.354947
    6.000000    2.212157    1.975918    2.532582
    6.100000    2.183778    2.003816    2.490349
    6.200000    2.811430    2.212913    2.487433
    6.300000    3.140529    2.578786    2.590891
    6.400000    3.113263    2.765679    2.686064
    6.500000    3.331821    2.652076    2.671657
    6.600000    3.370505    2.549678    2.819714
    6.700000    3.541158    2.576106    2.984789
    6.800000    3.667180    2.646376    3.044707
    6.900000    3.748781    2.770694    3.327144
    7.000000    3.822451    3.053039    3.627833
    7.100000    3.999432    3.442612    3.724488
    7.200000    4.360686    3.534351    3.834256
    7.300000    4.713855    3.593904    3.897678
    7.400000    4.851833    3.829234    3.950465
    7.500000    4.747589    3.924225    3.915934
    7.600000    4.653366    3.813837    3.933376
    7.700000    4.712007    3.984380    4.059585
    7.800000    4.748368    4.341096    4.336717
    7.900000    4.566522    4.463607    4.512273
    8.000000    4.338227    4.392246    4.735971
    8.100000    4.622568    4.372813    5.038127
    8.200000    4.882690    4.360823    4.995639
    8.300000    4.769217    4.510706    5.210815
    8.400000    4.747432    4.798023    5.748944
    8.500000    4.790673    4.986220    5.806989
    8.600000    4.877197    5.301996    5.925116
    8.700000    5.071306    5.513505    5.825468
    8.800000    5.234562    5.477914    5.594680
    8.900000    5.091459    5.199476    5.518356
    9.000000    5.227203    5.170612    5.652978
    9.100000    5.252520    5.257242    5.493404
    9.200000    5.309078    5.382897    5.450037
    9.300000    5.422755    5.464979    5.438482
    9.400000    5.362905    5.331547    5.371167
    9.500000    5.485350    5.196736    5.315763
    9.600000    5.722977    5.084817    5.290207
    9.700000    5.640483    4.946138    5.374246
    9.800000    5.070219    4.692903    5.310032
    9.900000    4.640510    4.399575    4.828221
   10.000000    4.305359    4.212188    4.653859
   10.100000    4.196010    3.962812    4.370319
   10.200000    4.210228    3.925917    4.234133
   10.300000    4.200580    4.231425    4.150816
   10.400000    4.072685    4.402559    3.929372
   10.500000    3.973618    4.137292    3.588737
   10.600000    3.998945    4.030372    3.582380
   10.700000    3.908842    3.822388    3.528429
   10.800000    3.741101    3.667311    3.290144
   10.900000    3.554348    3.817267    3.218249
   11.000000    3.467375    3.833877    3.219021
   11.100000    3.342071    3.609485    2.990604
   11.200000    3.032808    3.360904    2.857025
   11.300000    2.962667    3.253719    2.930306
   11.400000    2.895308    3.090016    2.926057
   11.500000    2.746592    2.948404    2.893623
   12.000000    2.426477    2.526301    2.695978
   12.500000    2.218486    2.445313    2.745496
   13.000000    1.972180    2.131891    2.220254
   13.500000    2.192059    2.204963    2.229590
   14.000000    2.024162    2.069847    1.870050
   14.500000    2.001888    1.967689    1.854886
   15.000000    1.914564    1.878657    1.940247
   15.500000    1.933846    1.767052    1.688224
   16.000000    1.813824    1.723274    1.913393
   16.500000    1.850824    1.823827    1.773238
   17.000000    1.685371    1.830826    1.682552
   17.500000    1.511429    1.659440    1.588973
   18.000000    1.509626    1.668256    1.408878
   18.500000    1.416617    1.610805    1.386468
   19.000000    1.343114    1.351867    1.236460
   19.500000    1.211273    1.244290    1.337872
   20.000000    1.212522    1.207896    1.197595
   20.500000    1.053597    1.106414    1.206643
   21.000000    0.993487    1.070243    1.092506
   21.500000    0.916318    1.035674    1.048728
```

Every transition under 30 eV was moved up by the 1.018 eV that brings the gap to HSE06's, with its dipole kept, and ε₁ was found again. That takes the mean static permittivity from 4.33 to 3.95, with principal values from 3.88 to 4.04.

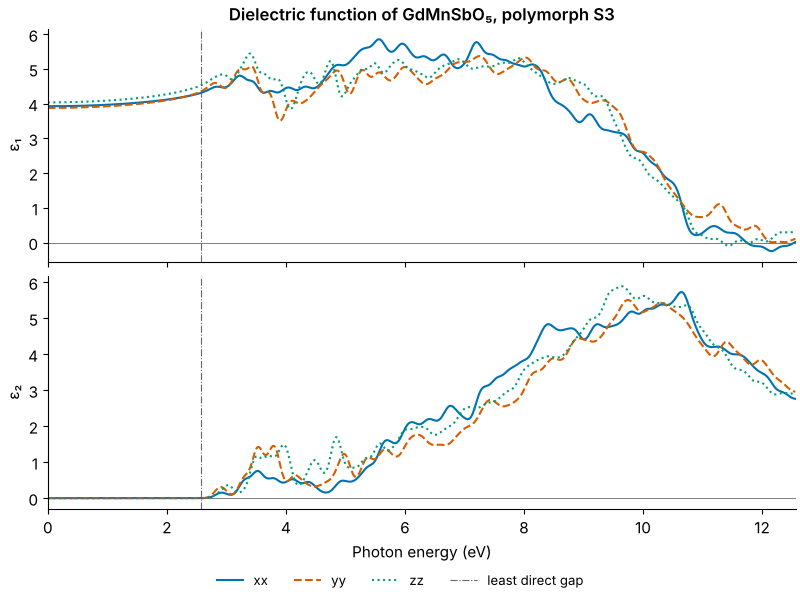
The real (top) and imaginary (bottom) diagonal parts of the dielectric tensor from independent transitions in r²SCAN+rVV10+U, moved up by 1.02 eV to HSE06's gap, smoothed by 0.05 eV.

The table gives the tensor that results, in the axes above, each value as a mean over 0.02 eV. The complex index is n + ik = √ε, the absorption coefficient is α = 4πk/λ, and the reflectance face on is |(√ε − 1)/(√ε + 1)|². In the table n, k and α are those of the mean of the tensor's diagonal, and R is the mean over its three principal polarisations.

| Energy (eV) | ε₁ xx | ε₁ yy | ε₁ zz | ε₂ xx | ε₂ yy | ε₂ zz | n | k | α (1/µm) | R (%) |
| --- | --- | --- | --- | --- | --- | --- | --- | --- | --- | --- |
| 0.0 | 3.93 | 3.88 | 4.04 | 0.00 | 0.00 | 0.00 | 1.987 | 0.000 | 0.00 | 10.9 |
| 0.5 | 3.94 | 3.89 | 4.05 | 0.00 | 0.00 | 0.00 | 1.990 | 0.000 | 0.00 | 11.0 |
| 1.0 | 3.97 | 3.92 | 4.09 | 0.00 | 0.00 | 0.00 | 1.999 | 0.000 | 0.00 | 11.1 |
| 1.5 | 4.03 | 3.99 | 4.16 | 0.00 | 0.00 | 0.00 | 2.014 | 0.000 | 0.00 | 11.3 |
| 1.6 | 4.04 | 4.01 | 4.18 | 0.00 | 0.00 | 0.00 | 2.019 | 0.000 | 0.00 | 11.4 |
| 1.7 | 4.06 | 4.03 | 4.20 | 0.00 | 0.00 | 0.00 | 2.023 | 0.000 | 0.00 | 11.5 |
| 1.8 | 4.08 | 4.05 | 4.22 | 0.00 | 0.00 | 0.00 | 2.028 | 0.000 | 0.00 | 11.5 |
| 1.9 | 4.10 | 4.07 | 4.25 | 0.00 | 0.00 | 0.00 | 2.034 | 0.000 | 0.00 | 11.6 |
| 2.0 | 4.12 | 4.10 | 4.27 | 0.00 | 0.00 | 0.00 | 2.040 | 0.000 | 0.00 | 11.7 |
| 2.1 | 4.14 | 4.13 | 4.30 | 0.00 | 0.00 | 0.00 | 2.047 | 0.000 | 0.00 | 11.8 |
| 2.2 | 4.17 | 4.16 | 4.34 | 0.00 | 0.00 | 0.00 | 2.055 | 0.000 | 0.00 | 11.9 |
| 2.3 | 4.20 | 4.20 | 4.38 | 0.00 | 0.00 | 0.00 | 2.064 | 0.000 | 0.00 | 12.1 |
| 2.4 | 4.23 | 4.24 | 4.42 | 0.00 | 0.00 | 0.00 | 2.074 | 0.000 | 0.00 | 12.2 |
| 2.5 | 4.27 | 4.30 | 4.48 | 0.00 | 0.00 | 0.00 | 2.086 | 0.000 | 0.00 | 12.4 |
| 2.6 | 4.32 | 4.37 | 4.55 | 0.00 | 0.00 | 0.00 | 2.101 | 0.000 | 0.00 | 12.6 |
| 2.7 | 4.40 | 4.49 | 4.64 | 0.01 | 0.02 | 0.01 | 2.124 | 0.002 | 0.06 | 12.9 |
| 2.8 | 4.49 | 4.63 | 4.77 | 0.07 | 0.17 | 0.08 | 2.152 | 0.024 | 0.69 | 13.4 |
| 2.9 | 4.48 | 4.52 | 4.84 | 0.17 | 0.35 | 0.19 | 2.148 | 0.055 | 1.62 | 13.3 |
| 3.0 | 4.46 | 4.41 | 4.84 | 0.12 | 0.20 | 0.39 | 2.138 | 0.056 | 1.69 | 13.2 |
| 3.1 | 4.61 | 4.66 | 4.64 | 0.07 | 0.06 | 0.29 | 2.154 | 0.032 | 1.02 | 13.4 |
| 3.2 | 4.84 | 5.02 | 4.90 | 0.25 | 0.28 | 0.12 | 2.218 | 0.049 | 1.59 | 14.4 |
| 3.3 | 4.75 | 4.96 | 5.20 | 0.56 | 0.66 | 0.22 | 2.231 | 0.108 | 3.60 | 14.6 |
| 3.4 | 4.67 | 5.11 | 5.57 | 0.56 | 0.74 | 0.68 | 2.267 | 0.146 | 5.02 | 15.2 |
| 3.5 | 4.57 | 4.91 | 5.06 | 0.80 | 1.51 | 1.29 | 2.218 | 0.270 | 9.60 | 14.9 |
| 3.6 | 4.27 | 4.21 | 4.88 | 0.67 | 1.27 | 1.03 | 2.124 | 0.234 | 8.52 | 13.5 |
| 3.7 | 4.37 | 4.43 | 4.77 | 0.51 | 1.17 | 1.23 | 2.139 | 0.227 | 8.51 | 13.7 |
| 3.8 | 4.34 | 3.99 | 4.68 | 0.59 | 1.61 | 1.10 | 2.099 | 0.262 | 10.08 | 13.3 |
| 3.9 | 4.32 | 3.35 | 4.76 | 0.44 | 0.93 | 1.36 | 2.047 | 0.222 | 8.76 | 12.3 |
| 4.0 | 4.47 | 3.85 | 4.08 | 0.43 | 0.38 | 1.58 | 2.042 | 0.195 | 7.92 | 12.3 |
| 4.1 | 4.46 | 4.15 | 3.74 | 0.55 | 0.61 | 0.73 | 2.034 | 0.155 | 6.43 | 11.8 |
| 4.2 | 4.36 | 3.98 | 4.35 | 0.45 | 0.64 | 0.28 | 2.060 | 0.111 | 4.72 | 12.1 |
| 4.3 | 4.51 | 4.04 | 4.83 | 0.40 | 0.45 | 0.50 | 2.115 | 0.106 | 4.64 | 12.9 |
| 4.4 | 4.46 | 4.17 | 4.98 | 0.48 | 0.34 | 0.88 | 2.134 | 0.133 | 5.91 | 13.2 |
| 4.5 | 4.44 | 4.38 | 4.63 | 0.31 | 0.31 | 1.15 | 2.123 | 0.140 | 6.38 | 13.2 |
| 4.6 | 4.60 | 4.57 | 4.55 | 0.17 | 0.38 | 0.70 | 2.140 | 0.097 | 4.54 | 13.3 |
| 4.7 | 4.83 | 4.70 | 5.18 | 0.14 | 0.47 | 0.72 | 2.217 | 0.100 | 4.75 | 14.4 |
| 4.8 | 5.08 | 4.92 | 5.25 | 0.26 | 0.61 | 1.67 | 2.262 | 0.187 | 9.11 | 15.4 |
| 4.9 | 5.13 | 4.99 | 4.14 | 0.48 | 1.03 | 1.63 | 2.194 | 0.239 | 11.89 | 14.6 |
| 5.0 | 5.09 | 4.46 | 4.31 | 0.48 | 1.35 | 0.83 | 2.159 | 0.206 | 10.43 | 13.9 |
| 5.1 | 5.25 | 4.21 | 4.65 | 0.45 | 0.71 | 0.86 | 2.174 | 0.154 | 7.98 | 13.9 |
| 5.2 | 5.46 | 4.78 | 4.85 | 0.54 | 0.53 | 0.83 | 2.247 | 0.141 | 7.43 | 14.9 |
| 5.3 | 5.61 | 5.05 | 5.04 | 0.75 | 0.99 | 1.10 | 2.297 | 0.206 | 11.08 | 15.8 |
| 5.4 | 5.60 | 4.73 | 4.98 | 0.91 | 1.18 | 1.09 | 2.271 | 0.234 | 12.79 | 15.5 |
| 5.5 | 5.79 | 4.85 | 5.27 | 0.98 | 1.03 | 1.35 | 2.315 | 0.242 | 13.47 | 16.2 |
| 5.6 | 5.89 | 4.93 | 4.87 | 1.46 | 1.31 | 1.59 | 2.309 | 0.315 | 17.85 | 16.4 |
| 5.7 | 5.54 | 4.68 | 4.95 | 1.65 | 1.38 | 1.26 | 2.271 | 0.315 | 18.17 | 15.8 |
| 5.8 | 5.46 | 4.66 | 5.18 | 1.52 | 1.18 | 1.42 | 2.279 | 0.301 | 17.72 | 15.9 |
| 5.9 | 5.71 | 4.94 | 5.31 | 1.55 | 1.14 | 1.65 | 2.327 | 0.311 | 18.63 | 16.6 |
| 6.0 | 5.74 | 5.10 | 5.09 | 1.96 | 1.45 | 1.95 | 2.336 | 0.383 | 23.28 | 17.1 |
| 6.1 | 5.45 | 4.95 | 4.99 | 2.14 | 1.70 | 1.89 | 2.302 | 0.415 | 25.69 | 16.9 |
| 6.2 | 5.29 | 4.76 | 4.92 | 2.06 | 1.78 | 1.98 | 2.275 | 0.426 | 26.78 | 16.6 |
| 6.3 | 5.40 | 4.57 | 4.85 | 2.07 | 1.72 | 1.99 | 2.263 | 0.425 | 27.16 | 16.4 |
| 6.4 | 5.29 | 4.56 | 4.70 | 2.24 | 1.52 | 1.89 | 2.242 | 0.420 | 27.23 | 16.1 |
| 6.5 | 5.23 | 4.72 | 4.89 | 2.14 | 1.47 | 1.72 | 2.259 | 0.393 | 25.92 | 16.1 |
| 6.6 | 5.41 | 4.79 | 5.06 | 2.18 | 1.49 | 1.83 | 2.290 | 0.400 | 26.77 | 16.6 |
| 6.7 | 5.42 | 4.93 | 5.13 | 2.52 | 1.46 | 1.97 | 2.311 | 0.429 | 29.12 | 17.1 |
| 6.8 | 5.08 | 5.14 | 5.20 | 2.59 | 1.59 | 2.02 | 2.310 | 0.447 | 30.82 | 17.2 |
| 6.9 | 5.00 | 5.20 | 5.32 | 2.37 | 1.79 | 2.27 | 2.321 | 0.462 | 32.30 | 17.4 |
| 7.0 | 5.13 | 5.21 | 5.19 | 2.22 | 1.94 | 2.51 | 2.325 | 0.479 | 33.96 | 17.6 |
| 7.1 | 5.49 | 5.21 | 4.99 | 2.16 | 2.01 | 2.53 | 2.336 | 0.478 | 34.41 | 17.8 |
| 7.2 | 5.87 | 5.36 | 5.03 | 2.67 | 2.16 | 2.47 | 2.384 | 0.511 | 37.27 | 18.6 |
| 7.3 | 5.55 | 5.38 | 5.08 | 3.11 | 2.50 | 2.56 | 2.380 | 0.572 | 42.34 | 19.0 |
| 7.4 | 5.41 | 5.12 | 5.07 | 3.11 | 2.75 | 2.67 | 2.359 | 0.602 | 45.19 | 19.0 |
| 7.5 | 5.42 | 4.87 | 5.08 | 3.30 | 2.71 | 2.67 | 2.346 | 0.617 | 46.89 | 18.9 |
| 7.6 | 5.25 | 4.85 | 5.18 | 3.38 | 2.55 | 2.80 | 2.341 | 0.621 | 47.85 | 18.9 |
| 7.7 | 5.28 | 4.98 | 5.18 | 3.50 | 2.56 | 2.96 | 2.357 | 0.638 | 49.82 | 19.3 |
| 7.8 | 5.16 | 5.08 | 5.18 | 3.63 | 2.62 | 3.01 | 2.360 | 0.654 | 51.74 | 19.5 |
| 7.9 | 5.14 | 5.20 | 5.36 | 3.73 | 2.75 | 3.25 | 2.386 | 0.679 | 54.39 | 20.0 |
| 8.0 | 5.04 | 5.35 | 5.20 | 3.84 | 2.99 | 3.60 | 2.393 | 0.726 | 58.89 | 20.5 |
| 8.1 | 5.14 | 5.28 | 5.02 | 3.93 | 3.39 | 3.70 | 2.395 | 0.767 | 63.00 | 20.9 |
| 8.2 | 5.12 | 5.00 | 4.89 | 4.29 | 3.54 | 3.83 | 2.381 | 0.816 | 67.78 | 21.3 |
| 8.3 | 4.94 | 4.97 | 4.78 | 4.65 | 3.56 | 3.89 | 2.370 | 0.850 | 71.50 | 21.5 |
| 8.4 | 4.45 | 4.93 | 4.64 | 4.89 | 3.78 | 3.96 | 2.341 | 0.899 | 76.58 | 21.8 |
| 8.5 | 4.10 | 4.67 | 4.55 | 4.75 | 3.92 | 3.90 | 2.297 | 0.913 | 78.63 | 21.6 |
| 8.6 | 4.00 | 4.59 | 4.61 | 4.64 | 3.81 | 3.91 | 2.283 | 0.903 | 78.71 | 21.3 |
| 8.7 | 3.89 | 4.74 | 4.73 | 4.70 | 3.93 | 4.01 | 2.300 | 0.916 | 80.81 | 21.7 |
| 8.8 | 3.72 | 4.66 | 4.73 | 4.74 | 4.30 | 4.31 | 2.303 | 0.966 | 86.16 | 22.3 |
| 8.9 | 3.44 | 4.32 | 4.63 | 4.63 | 4.48 | 4.49 | 2.265 | 1.001 | 90.27 | 22.4 |
| 9.0 | 3.52 | 4.11 | 4.59 | 4.36 | 4.40 | 4.68 | 2.250 | 0.995 | 90.78 | 22.1 |
| 9.1 | 3.76 | 4.00 | 4.40 | 4.55 | 4.38 | 4.99 | 2.260 | 1.026 | 94.67 | 22.6 |
| 9.2 | 3.54 | 4.05 | 4.18 | 4.87 | 4.34 | 5.00 | 2.244 | 1.055 | 98.36 | 22.9 |
| 9.3 | 3.25 | 4.10 | 4.25 | 4.79 | 4.49 | 5.16 | 2.240 | 1.074 | 101.25 | 23.2 |
| 9.4 | 3.24 | 4.09 | 4.04 | 4.74 | 4.75 | 5.68 | 2.249 | 1.125 | 107.17 | 23.9 |
| 9.5 | 3.18 | 3.89 | 3.53 | 4.79 | 4.95 | 5.78 | 2.214 | 1.168 | 112.51 | 24.3 |
| 9.6 | 3.17 | 3.80 | 3.22 | 4.85 | 5.22 | 5.90 | 2.204 | 1.208 | 117.58 | 24.8 |
| 9.7 | 3.12 | 3.38 | 2.76 | 5.03 | 5.51 | 5.87 | 2.164 | 1.264 | 124.28 | 25.5 |
| 9.8 | 2.84 | 2.89 | 2.44 | 5.24 | 5.51 | 5.64 | 2.100 | 1.300 | 129.16 | 25.7 |
| 9.9 | 2.61 | 2.60 | 2.44 | 5.10 | 5.23 | 5.49 | 2.051 | 1.286 | 129.04 | 25.2 |
| 10.0 | 2.62 | 2.64 | 2.26 | 5.19 | 5.14 | 5.66 | 2.049 | 1.301 | 131.88 | 25.4 |
| 10.1 | 2.35 | 2.50 | 1.92 | 5.28 | 5.26 | 5.54 | 2.010 | 1.334 | 136.52 | 25.9 |
| 10.2 | 2.27 | 2.37 | 1.84 | 5.26 | 5.33 | 5.42 | 1.990 | 1.341 | 138.64 | 25.9 |
| 10.3 | 2.03 | 2.04 | 1.70 | 5.41 | 5.46 | 5.43 | 1.960 | 1.386 | 144.71 | 26.6 |
| 10.4 | 1.84 | 1.71 | 1.50 | 5.35 | 5.36 | 5.40 | 1.911 | 1.405 | 148.06 | 26.8 |
| 10.5 | 1.74 | 1.47 | 1.33 | 5.43 | 5.23 | 5.33 | 1.878 | 1.419 | 150.98 | 27.1 |
| 10.6 | 1.45 | 1.26 | 1.18 | 5.72 | 5.13 | 5.30 | 1.849 | 1.456 | 156.39 | 27.7 |
| 10.7 | 0.72 | 1.01 | 1.00 | 5.73 | 4.97 | 5.35 | 1.780 | 1.503 | 162.97 | 28.7 |
| 10.8 | 0.25 | 0.80 | 0.53 | 5.17 | 4.74 | 5.35 | 1.680 | 1.514 | 165.73 | 29.1 |
| 10.9 | 0.21 | 0.73 | 0.24 | 4.70 | 4.45 | 4.89 | 1.595 | 1.467 | 162.06 | 28.2 |
| 11.0 | 0.26 | 0.73 | 0.22 | 4.35 | 4.24 | 4.69 | 1.558 | 1.422 | 158.50 | 27.2 |
| 11.1 | 0.43 | 0.77 | 0.07 | 4.20 | 4.02 | 4.44 | 1.527 | 1.381 | 155.39 | 26.4 |
| 11.2 | 0.50 | 1.02 | 0.13 | 4.20 | 3.90 | 4.24 | 1.533 | 1.342 | 152.30 | 25.5 |
| 11.3 | 0.40 | 1.16 | 0.07 | 4.22 | 4.16 | 4.16 | 1.543 | 1.356 | 155.32 | 25.9 |
| 11.4 | 0.28 | 0.85 | -0.10 | 4.10 | 4.41 | 3.99 | 1.503 | 1.385 | 160.03 | 26.8 |
| 11.5 | 0.29 | 0.52 | -0.07 | 3.99 | 4.19 | 3.64 | 1.448 | 1.360 | 158.52 | 26.3 |
| 11.6 | 0.23 | 0.47 | 0.09 | 4.01 | 4.05 | 3.58 | 1.440 | 1.347 | 158.34 | 25.9 |
| 11.7 | 0.06 | 0.35 | 0.03 | 3.94 | 3.87 | 3.54 | 1.401 | 1.349 | 159.95 | 26.1 |
| 11.8 | -0.08 | 0.42 | -0.03 | 3.76 | 3.68 | 3.35 | 1.360 | 1.322 | 158.07 | 25.7 |
| 11.9 | -0.10 | 0.53 | 0.12 | 3.58 | 3.78 | 3.21 | 1.362 | 1.293 | 155.95 | 25.0 |
| 12.0 | -0.11 | 0.24 | 0.06 | 3.47 | 3.87 | 3.25 | 1.341 | 1.316 | 160.08 | 25.7 |
| 12.1 | -0.23 | 0.03 | 0.02 | 3.38 | 3.64 | 3.02 | 1.282 | 1.305 | 160.08 | 25.8 |
| 12.2 | -0.25 | 0.00 | 0.18 | 3.08 | 3.39 | 2.86 | 1.243 | 1.252 | 154.79 | 24.7 |
| 12.3 | -0.11 | 0.03 | 0.31 | 2.97 | 3.27 | 2.91 | 1.251 | 1.220 | 152.08 | 23.7 |
| 12.4 | -0.10 | 0.00 | 0.29 | 2.91 | 3.12 | 2.93 | 1.235 | 1.210 | 152.06 | 23.6 |
| 12.5 | -0.05 | 0.07 | 0.30 | 2.77 | 2.97 | 2.90 | 1.222 | 1.178 | 149.28 | 22.8 |
| 13.0 | 0.03 | 0.11 | 0.32 | 2.44 | 2.54 | 2.70 | 1.166 | 1.098 | 144.70 | 21.0 |
| 13.5 | 0.28 | 0.26 | 0.25 | 2.22 | 2.46 | 2.73 | 1.172 | 1.055 | 144.31 | 19.6 |
| 14.0 | 0.47 | 0.43 | 0.15 | 1.96 | 2.12 | 2.21 | 1.114 | 0.941 | 133.58 | 16.8 |
| 14.5 | 0.67 | 0.51 | 0.30 | 2.17 | 2.21 | 2.23 | 1.173 | 0.939 | 138.00 | 16.3 |
| 15.0 | 0.38 | 0.42 | 0.21 | 2.03 | 2.07 | 1.88 | 1.086 | 0.917 | 139.37 | 16.4 |
| 15.5 | 0.43 | 0.42 | 0.39 | 1.99 | 1.96 | 1.85 | 1.093 | 0.886 | 139.12 | 15.4 |
| 16.0 | 0.45 | 0.36 | 0.28 | 1.91 | 1.89 | 1.97 | 1.077 | 0.892 | 144.70 | 15.7 |
| 16.5 | 0.33 | 0.49 | 0.40 | 1.94 | 1.77 | 1.69 | 1.060 | 0.849 | 141.96 | 14.6 |
| 17.0 | 0.34 | 0.40 | 0.53 | 1.82 | 1.74 | 1.89 | 1.070 | 0.849 | 146.30 | 14.5 |
| 17.5 | 0.30 | 0.44 | 0.30 | 1.84 | 1.82 | 1.77 | 1.047 | 0.865 | 153.45 | 15.2 |
| 18.0 | 0.18 | 0.35 | 0.20 | 1.68 | 1.84 | 1.68 | 0.999 | 0.868 | 158.38 | 15.9 |
| 18.5 | 0.10 | 0.23 | 0.08 | 1.52 | 1.66 | 1.60 | 0.931 | 0.855 | 160.27 | 16.5 |
| 19.0 | 0.18 | 0.19 | 0.09 | 1.51 | 1.66 | 1.42 | 0.919 | 0.832 | 160.20 | 16.0 |
| 19.5 | 0.17 | 0.10 | 0.15 | 1.41 | 1.60 | 1.39 | 0.898 | 0.816 | 161.34 | 15.8 |
| 20.0 | 0.11 | -0.02 | 0.16 | 1.35 | 1.36 | 1.25 | 0.840 | 0.787 | 159.59 | 16.1 |
| 20.5 | 0.08 | 0.05 | 0.26 | 1.21 | 1.26 | 1.33 | 0.837 | 0.755 | 156.84 | 15.2 |
| 21.0 | 0.09 | 0.05 | 0.12 | 1.22 | 1.22 | 1.20 | 0.807 | 0.751 | 159.79 | 15.7 |
| 21.5 | 0.09 | 0.05 | 0.11 | 1.06 | 1.12 | 1.22 | 0.781 | 0.725 | 157.96 | 15.5 |
| 22.0 | 0.13 | 0.09 | 0.12 | 0.99 | 1.06 | 1.10 | 0.766 | 0.686 | 153.06 | 14.7 |
| 22.5 | 0.13 | 0.09 | 0.17 | 0.92 | 1.05 | 1.04 | 0.756 | 0.664 | 151.50 | 14.2 |

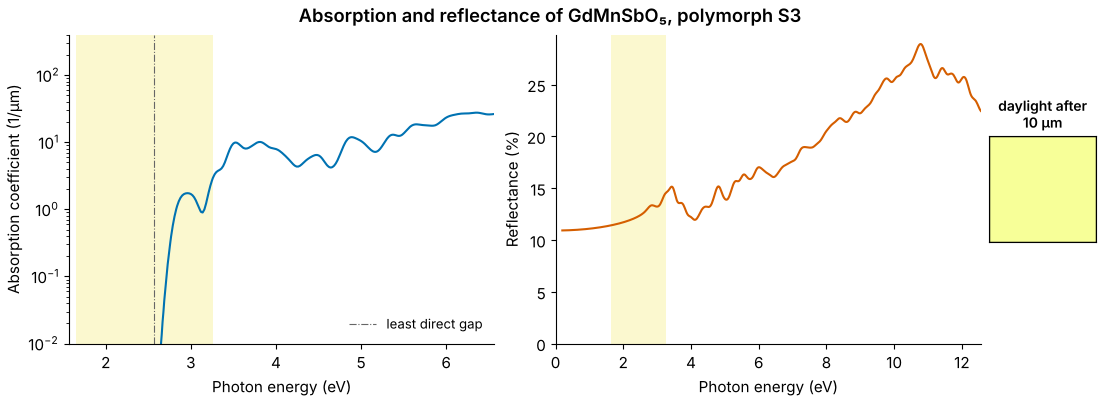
The absorption coefficient of the mean permittivity (left), and the reflectance face on as a mean over polarisations, smoothed by 0.05 eV (middle), moved up by 1.02 eV to HSE06's gap. Yellow marks the visible range. The square is the colour of daylight after 10 µm of the crystal, with no loss to reflection.

Daylight that has passed 10 µm of the crystal has the CIELAB coordinates L* 100, a* -21, b* 51, which is yellow-green. With no shift it has L* 0, a* 1, b* 1, which is black. Daylight and the eye are the CIE's standards, D65 and the observer of 1931.

These are the most prominent peaks of the mean ε₂ between bands below 13 eV, after smoothing by 0.1 eV. The shares are those of the transitions within 0.25 eV of each, by the shells on which they start and end.

| Energy (eV) | ε₂ | Largest shares |
| --- | --- | --- |
| 3.60 | 1.02 | Mn d → O p 27%, Mn d → Sb s 19% and O p → O p 13% |
| 4.92 | 0.91 | O p → O p 20%, Mn d → O p 17% and O p → Sb s 15% |
| 9.74 | 5.42 | O p → Mn d 21%, O p → Gd d 15% and O p → Gd f 14% |

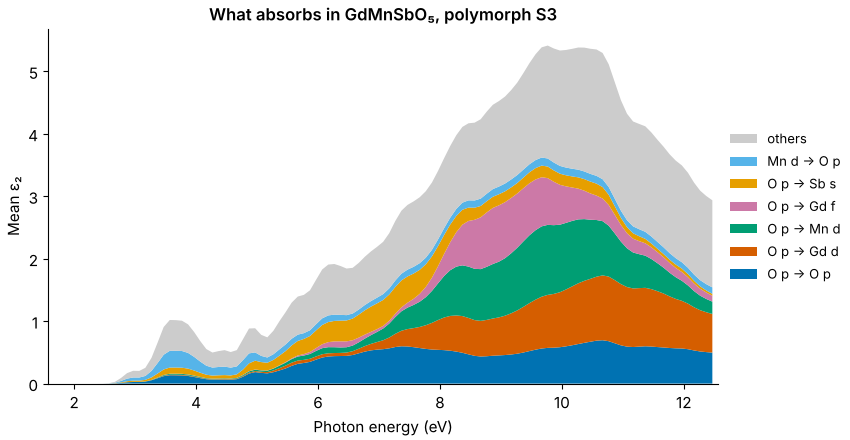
The mean ε₂, moved up by 1.02 eV to HSE06's gap, smoothed by 0.1 eV and split by the shells on which its transitions start and end. The shares are those at the coarser mesh's points, by the states' weights in the atoms' spheres.

#### Energy loss and films

A fast electron loses energy in proportion to −Im(1/ε), which peaks at a plasmon, where ε₁ passes through zero. A peak at which ε₁ stays far from zero comes from transitions between bands, and the main plasmon can lie above the range shown. Local fields, which are left out, move such peaks, and transitions above 30 eV count here only by their static part. The curve is highest near the end of its range, and isn't reliable there, since local fields can damp such a rise strongly and the calculated bands are running out.

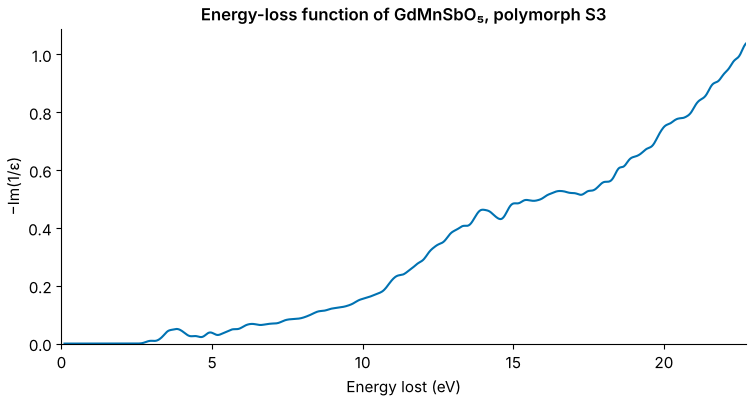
The loss function of the mean permittivity, as fast electrons would see it at small angles, moved up by 1.02 eV to HSE06's gap, smoothed by 0.1 eV.

A free-standing film of thickness d passes the share |(1 − r²) e^(iδ) / (1 − r² e^(2iδ))|² of the light, with r = (√ε − 1)/(√ε + 1) and δ = 2π √ε d/λ. The table gives it in %, for the mean permittivity.

| Wavelength (nm) | 50 nm | 200 nm | 1000 nm |
| --- | --- | --- | --- |
| 193 | 19.3 | 0.3 | 0.0 |
| 248 | 51.1 | 9.0 | 0.0 |
| 355 | 41.7 | 10.8 | 0.0 |
| 405 | 56.1 | 66.7 | 18.6 |
| 486 | 61.7 | 72.4 | 63.6 |
| 589 | 67.6 | 65.0 | 98.7 |
| 656 | 71.1 | 78.2 | 83.0 |
| 1064 | 85.1 | 78.3 | 79.6 |
| 1550 | 92.1 | 64.3 | 65.4 |
| 2500 | 96.7 | 71.9 | 66.3 |

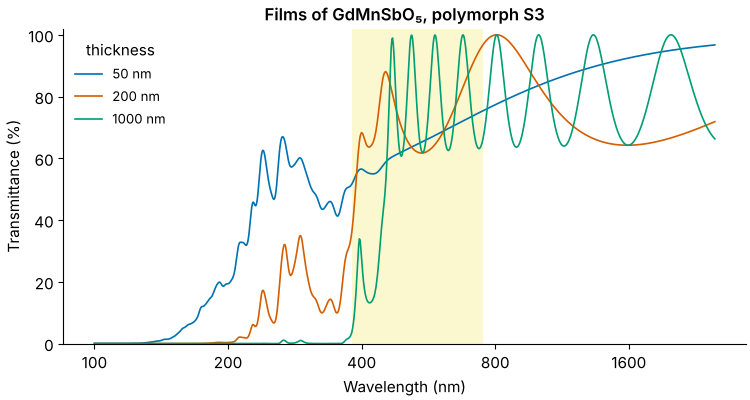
The transmittance of free-standing films of fine grains, with their interference fringes, moved up by 1.02 eV to HSE06's gap. Yellow marks the visible range.

#### Refractive index

Under the gap the principal indices are the roots of the tensor's eigenvalues, and the birefringence is the greatest less the least. The lattice's part, which lowers the index in the infrared, is left out.

| Wavelength (nm) | Least | Middle | Greatest | Mean | Birefringence |
| --- | --- | --- | --- | --- | --- |
| 589 | 2.032 | 2.036 | 2.075 | 2.048 | 0.043 |
| 656 | 2.017 | 2.023 | 2.060 | 2.033 | 0.043 |
| 1064 | 1.986 | 1.996 | 2.027 | 2.003 | 0.041 |
| 1550 | 1.977 | 1.988 | 2.017 | 1.994 | 0.041 |
| 2500 | 1.972 | 1.984 | 2.012 | 1.990 | 0.040 |
| 5000 | 1.970 | 1.982 | 2.010 | 1.987 | 0.040 |

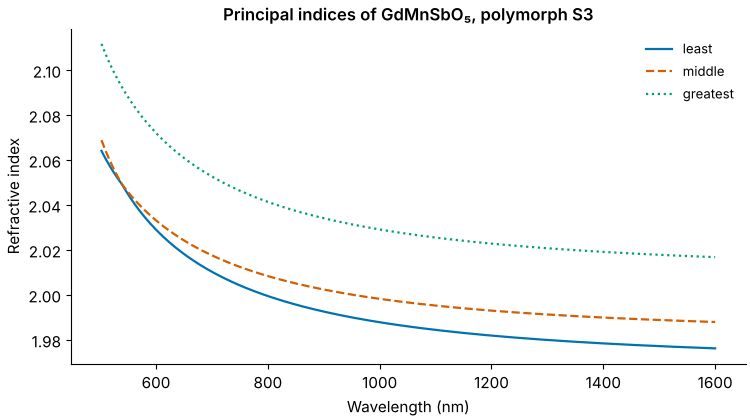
The three principal refractive indices where the crystal doesn't absorb by direct transitions, moved up by 1.02 eV to HSE06's gap. The lattice's part is left out.

Up to 1.93 eV the mean permittivity fits Sellmeier's form n² = 2.9312 + 1.0164 λ²/(λ² − 0.06702), with λ in µm, and misses by 9.5e-05 as a root mean square. From it come the group index, n − λ dn/dλ, and the dispersion of the group velocity, λ³/(2πc²) d²n/dλ². The lattice's part, which turns the dispersion negative in the infrared, is left out.

| Wavelength (nm) | Index | Group index | Dispersion (fs²/mm) |
| --- | --- | --- | --- |
| 656 | 2.033 | 2.143 | 467 |
| 1064 | 2.003 | 2.037 | 207 |
| 1550 | 1.994 | 2.009 | 128 |
| 2500 | 1.990 | 1.995 | 75 |

#### As a solar absorber

A film of thickness d with a mirror behind it absorbs the share 1 − exp(−2αd) of each energy in the standard spectrum AM1.5G (ASTM G173, 1000 W/m²), which gives its short-circuit current J. Its dark current is taken as the emission of a perfect absorber with its gap of 2.5676 eV, without spin–orbit coupling, at 300 K: J₀ = 2πq (kT)³ (x² + 2x + 2) exp(−x)/(h³c²) = 2.02e-37 mA/cm², with q the electron's charge and x the gap over kT. So a weak edge lowers the current, and isn't allowed to raise the open-circuit voltage, V = kT ln(J/J₀ + 1)/q. The efficiency is the greatest power on the diode's curve, J × V × the fill factor, over the sunlight's. All the sunlight above the gap would give 5.4 mA/cm² and 11.3%, which is Shockley and Queisser's limit. Defects, reflection and transport are left out.

| Thickness (nm) | J (mA/cm²) | Share of the light above the gap (%) | V (V) | Fill factor | Efficiency (%) |
| --- | --- | --- | --- | --- | --- |
| 50 | 0.76 | 14 | 2.177 | 0.936 | 1.6 |
| 100 | 1.25 | 23 | 2.190 | 0.936 | 2.6 |
| 200 | 1.87 | 34 | 2.200 | 0.937 | 3.8 |
| 500 | 2.77 | 51 | 2.211 | 0.937 | 5.7 |
| 1000 | 3.34 | 62 | 2.215 | 0.937 | 6.9 |
| 2000 | 3.70 | 68 | 2.218 | 0.937 | 7.7 |
| 5000 | 4.01 | 74 | 2.220 | 0.937 | 8.3 |

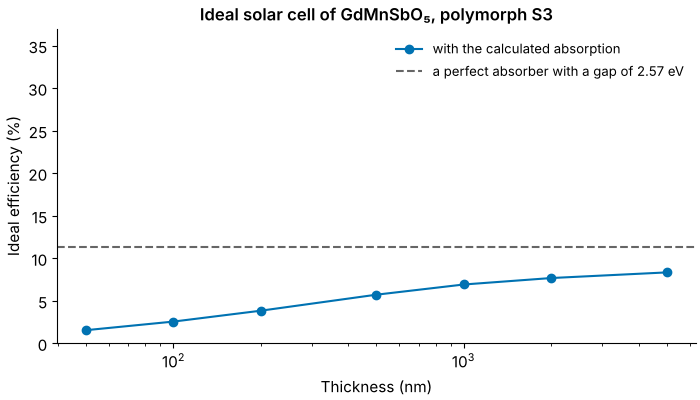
An ideal solar cell's efficiency against the film's thickness, with two passes of the light and a perfect absorber's dark current.

#### Error bars

Each value was found again from the coarser mesh's spectrum, and with the gap raised by its own error bar. Its error bar is the root of the sum of the two changes' squares. That covers the sampling of the Brillouin zone alone. The last column has each value with r²SCAN+rVV10+U's own gap, and so shows how much it hangs on the functional. Neither covers excitons, local fields or the lattice's motion.

|  | Finer mesh | Coarser mesh | Gap raised by its error bar | ± | With no shift |
| --- | --- | --- | --- | --- | --- |
| Mean electronic permittivity after the shift | 3.947 | 3.948 | 3.942 | 0.005 | 4.331 |
| Least principal permittivity | 3.878 | 3.879 | 3.873 | 0.005 | 4.258 |
| Greatest principal permittivity | 4.038 | 4.040 | 4.032 | 0.006 | 4.444 |
| Mean index at 589 nm | 2.0475 | 2.0477 | 2.0455 | 0.0021 | – |
| Birefringence at 589 nm without local fields | 0.0431 | 0.0441 | 0.0430 | 0.0010 | – |
| Energy at which absorption first reaches 1 per µm (eV) | 2.828 | 2.956 | 2.844 | 0.129 | 1.875 |
| Absorption 0.5 eV above the least direct gap (1/µm) | 1.28 | 4.27 | 1.29 | 2.98 | 0.84 |
| Absorption 1 eV above the least direct gap (1/µm) | 9.29 | 8.64 | 9.34 | 0.65 | 6.51 |
| Ideal solar efficiency of a 500 nm film (%) | 5.72 | 4.51 | 5.55 | 1.23 | 18.54 |
| Ideal solar efficiency of a 2 µm film (%) | 7.68 | 5.17 | 7.43 | 2.53 | 24.35 |
| Solar limit of a perfect absorber with the same gap (%) | 11.30 | 11.30 | 10.96 | 0.33 | 31.44 |
| Reflectance at 589 nm (%) | 11.82 | 11.82 | 11.78 | 0.03 | 14.27 |

The error bar of HSE06's gaps is the 0.0170 eV between its two meshes, and covers the mesh alone.

#### Limits

The run with spin–orbit coupling gave no result, because the electrons didn't settle.

The filling of the f shell comes from one start, and other fillings weren't searched here.

The shift rests on HSE06. Another hybrid can give another gap, which the error bars don't cover.

Local fields differ between the axes, so they can change the birefringence by far more than its error bar here. A self-consistent response to a field includes them, and this spectrum doesn't.

Gaussians at a few k-points give the absorption just above the edge as separate bumps, and what they spill under the least direct gap is cut from ε₂ but kept in ε₁. So the onset and any thin film's efficiency are rough.

Transitions within an open shell (d–d or f–f), which are weak but can set a crystal's colour, aren't described by independent electrons. Nor are the multiplets and the pull of a hole left in such a shell, so an edge that starts on one is rough.



Further known sources of error: the limited number of empty bands.

## Carrier masses of GdMnSbO5 (S3)

The bands are VASP's, in r²SCAN, with a Hubbard U where the polymorph has one.

The values are those of state S3, which stands for the polymorph.

### The bands

The cell, in Å, is the one relaxed in r²SCAN+rVV10, with 32 atoms. Tensors below are in its Cartesian frame, directions in square brackets are the nearest short multiples of its vectors, within 8°, and k-points are fractions of its reciprocal vectors.

```
    5.2002     0.0000     0.0000
    0.0000     7.2856     0.0000
    0.0000     0.0000    10.2257
```

The density was found in r²SCAN+U without spin–orbit coupling, in VASP, with plane waves to 500 eV on a 5×4×3 mesh. rVV10, which serves the forces, is left out. U − J is 1.8 eV on Mn d, as fixed by matching HSE06's moment in this compound; 4.7 eV on Gd f, as fixed by linear response in this compound. The moments were started opposed, as in the lowest of the calculated orders that fit this cell, and the cell ended with 0.0 μB. That state is kept at every temperature.

VASP printed these iterations, with the energy, its change and the residuals:

```
       N       E                     dE             d eps       ncg     rms          rms(c)
DAV:   1     0.838846625731E+04    0.83885E+04   -0.88278E+04 26526   0.114E+04
DAV:   2     0.317257159761E+04   -0.52159E+04   -0.44975E+04 22308   0.234E+03
DAV:   3     0.602846599262E+03   -0.25697E+04   -0.24057E+04 23538   0.836E+02
DAV:   4    -0.242610455874E+03   -0.84546E+03   -0.76440E+03 28134   0.584E+02
DAV:   5    -0.493759011249E+03   -0.25115E+03   -0.22711E+03 28136   0.458E+02
DAV:   6    -0.579858941375E+03   -0.86100E+02   -0.82372E+02 28440   0.271E+02    0.747E+02
DAV:   7    -0.508941362590E+03    0.70918E+02   -0.40847E+02 27984   0.213E+02    0.165E+02
DAV:   8    -0.517914719264E+03   -0.89734E+01   -0.11663E+02 28512   0.131E+02    0.144E+02
DAV:   9    -0.519612205979E+03   -0.16975E+01   -0.81009E+01 28512   0.999E+01    0.349E+01
DAV:  10    -0.523558683575E+03   -0.39465E+01   -0.43909E+01 28512   0.616E+01    0.390E+01
DAV:  11    -0.524886673830E+03   -0.13280E+01   -0.12689E+01 28464   0.404E+01    0.553E+01
DAV:  12    -0.525352416955E+03   -0.46574E+00   -0.47189E+00 28500   0.217E+01    0.908E+01
DAV:  13    -0.525474310405E+03   -0.12189E+00   -0.30800E+00 27736   0.246E+01    0.267E+01
DAV:  14    -0.526434928052E+03   -0.96062E+00   -0.38878E+00 27736   0.202E+01    0.522E+01
DAV:  15    -0.526855465161E+03   -0.42054E+00   -0.21988E+00 28368   0.134E+01    0.101E+02
DAV:  16    -0.526259911963E+03    0.59555E+00   -0.47420E-01 26962   0.113E+01    0.777E+01
DAV:  17    -0.525687206594E+03    0.57271E+00   -0.25617E+00 26752   0.195E+01    0.281E+01
DAV:  18    -0.525897252905E+03   -0.21005E+00   -0.21406E+00 28458   0.118E+01    0.971E+00
DAV:  19    -0.525903350996E+03   -0.60981E-02   -0.35147E-01 27448   0.743E+00    0.340E+00
DAV:  20    -0.525914925909E+03   -0.11575E-01   -0.16323E-01 28504   0.332E+00    0.456E+00
DAV:  21    -0.525924505913E+03   -0.95800E-02   -0.93975E-02 28448   0.314E+00    0.303E+00
DAV:  22    -0.525930252323E+03   -0.57464E-02   -0.70157E-02 28480   0.220E+00    0.100E+00
DAV:  23    -0.525938667624E+03   -0.84153E-02   -0.78104E-02 27624   0.297E+00    0.625E+00
DAV:  24    -0.525940866452E+03   -0.21988E-02   -0.50446E-02 28128   0.242E+00    0.495E+00
DAV:  25    -0.525943679908E+03   -0.28135E-02   -0.39369E-02 28496   0.153E+00    0.342E+00
DAV:  26    -0.525946418139E+03   -0.27382E-02   -0.29497E-02 28504   0.151E+00    0.256E+00
DAV:  27    -0.525948469840E+03   -0.20517E-02   -0.22112E-02 28512   0.119E+00    0.192E+00
DAV:  28    -0.525950149309E+03   -0.16795E-02   -0.17252E-02 28504   0.106E+00    0.166E+00
DAV:  29    -0.525951519704E+03   -0.13704E-02   -0.13856E-02 28512   0.920E-01    0.160E+00
DAV:  30    -0.525952474057E+03   -0.95435E-03   -0.10513E-02 28424   0.841E-01    0.495E-01
DAV:  31    -0.525953313905E+03   -0.83985E-03   -0.86616E-03 28280   0.761E-01    0.219E-01
DAV:  32    -0.525953951044E+03   -0.63714E-03   -0.66177E-03 27616   0.626E-01    0.155E-01
DAV:  33    -0.525954417546E+03   -0.46650E-03   -0.48455E-03 24224   0.555E-01    0.933E-02
DAV:  34    -0.525954782470E+03   -0.36492E-03   -0.37854E-03 21968   0.435E-01    0.865E-02
DAV:  35    -0.525955073964E+03   -0.29149E-03   -0.29854E-03 20608   0.378E-01    0.826E-02
DAV:  36    -0.525955306751E+03   -0.23279E-03   -0.23458E-03 19616   0.327E-01    0.856E-02
DAV:  37    -0.525955482609E+03   -0.17586E-03   -0.18430E-03 18152   0.284E-01    0.772E-02
DAV:  38    -0.525955626925E+03   -0.14432E-03   -0.14627E-03 17288   0.257E-01    0.835E-02
DAV:  39    -0.525955732939E+03   -0.10601E-03   -0.11168E-03 16016   0.221E-01    0.902E-02
DAV:  40    -0.525955818138E+03   -0.85199E-04   -0.87992E-04 15312   0.202E-01    0.877E-02
DAV:  41    -0.525955882076E+03   -0.63938E-04   -0.67637E-04 14632   0.178E-01    0.764E-02
DAV:  42    -0.525955932416E+03   -0.50340E-04   -0.54270E-04 14264   0.167E-01    0.580E-02
DAV:  43    -0.525955972506E+03   -0.40089E-04   -0.43151E-04 14000   0.153E-01    0.514E-02
DAV:  44    -0.525956006194E+03   -0.33688E-04   -0.35633E-04 13912   0.146E-01    0.539E-02
DAV:  45    -0.525956032119E+03   -0.25925E-04   -0.28500E-04 13824   0.133E-01    0.592E-02
DAV:  46    -0.525956047082E+03   -0.14963E-04   -0.22474E-04 13744   0.140E-01    0.621E-02
DAV:  47    -0.525956064343E+03   -0.17261E-04   -0.18508E-04 13648   0.128E-01    0.570E-02
DAV:  48    -0.525956078191E+03   -0.13848E-04   -0.15819E-04 13560   0.125E-01    0.575E-02
DAV:  49    -0.525956090937E+03   -0.12746E-04   -0.13262E-04 13432   0.120E-01    0.569E-02
DAV:  50    -0.525956100970E+03   -0.10034E-04   -0.10901E-04 13280   0.115E-01    0.382E-02
DAV:  51    -0.525956108909E+03   -0.79385E-05   -0.89457E-05 12984   0.111E-01    0.141E-02
DAV:  52    -0.525956117004E+03   -0.80950E-05   -0.74018E-05 12536   0.108E-01    0.633E-03
DAV:  53    -0.525956123030E+03   -0.60258E-05   -0.61364E-05 12040   0.102E-01
   1 F= -.52595612E+03 E0= -.52595612E+03  d E =-.803673E-15  mag=     0.0000
```

Transport needs the bands' slopes within a few kT of each edge, which a uniform mesh smooths over where a valley is narrow. So the levels were found on an 8×6×4 mesh, and its spacing was then halved, up to three times, wherever a band bends sharply near an edge. That gave 118 distinct k-points, 78 of them on the uniform mesh. 8 valence and 4 conduction levels come within 1.2 eV of the edges, and BoltzTraP2 fitted each by a Fourier series that reaches 81 Å in real space. The density, the levels and the fit took 12349 s on 16 CPUs (AMD EPYC).

These are the levels in eV that VASP returned at those k-points, beginning with the nearest to either edge. V1 is the highest valence level and C1 the lowest conduction level.

| k | V3 | V2 | V1 | C1 | C2 | C3 |
| --- | --- | --- | --- | --- | --- | --- |
| (0, 0, 0) | 6.3536 | 6.4647 | 6.4647 | 8.0479 | 8.0479 | 8.9917 |
| (0.188, 0, 0) | 6.3572 | 6.4694 | 6.4694 | 8.4677 | 8.4677 | 9.0939 |
| (0.25, 0, 0) | 6.3647 | 6.4689 | 6.4689 | 8.7149 | 8.7149 | 9.1757 |
| (0.125, 0, 0) | 6.3542 | 6.4675 | 6.4675 | 8.2516 | 8.2516 | 9.0364 |
| (0.188, 0.083, 0) | 6.3706 | 6.4575 | 6.4659 | 8.4892 | 8.5042 | 9.0827 |
| (0.188, −0.083, 0) | 6.3706 | 6.4575 | 6.4659 | 8.4892 | 8.5042 | 9.0827 |
| (0.062, 0, 0) | 6.3537 | 6.4655 | 6.4655 | 8.1018 | 8.1018 | 9.0027 |
| (0.188, 0, 0.125) | 6.3600 | 6.4640 | 6.4640 | 8.4981 | 8.4981 | 9.0786 |
| (0.125, 0.083, 0) | 6.3658 | 6.4573 | 6.4626 | 8.2821 | 8.2927 | 9.0267 |
| (0.125, −0.083, 0) | 6.3658 | 6.4573 | 6.4626 | 8.2821 | 8.2927 | 9.0267 |
| (0.125, 0, 0.125) | 6.3573 | 6.4618 | 6.4618 | 8.2896 | 8.2896 | 9.0167 |
| (0.188, 0.083, 0.125) | 6.3735 | 6.4524 | 6.4618 | 8.5184 | 8.5329 | 9.0688 |
| (0.188, −0.083, 0.125) | 6.3735 | 6.4524 | 6.4618 | 8.5184 | 8.5329 | 9.0688 |
| (0.062, 0, 0.125) | 6.3568 | 6.4597 | 6.4597 | 8.1456 | 8.1456 | 8.9798 |
| (0.062, 0.083, 0) | 6.3613 | 6.4571 | 6.4595 | 8.1400 | 8.1454 | 8.9962 |
| (0.062, −0.083, 0) | 6.3613 | 6.4571 | 6.4595 | 8.1400 | 8.1454 | 8.9962 |
| (0, 0, 0.125) | 6.3566 | 6.4589 | 6.4589 | 8.0939 | 8.0939 | 8.9675 |
| (0.125, 0.083, 0.125) | 6.3686 | 6.4519 | 6.4582 | 8.3183 | 8.3288 | 9.0084 |
| (0.125, −0.083, 0.125) | 6.3686 | 6.4519 | 6.4582 | 8.3183 | 8.3288 | 9.0084 |
| (0, 0.083, 0) | 6.3563 | 6.4577 | 6.4577 | 8.0907 | 8.0907 | 8.9894 |
| (0.375, 0, 0) | 6.3938 | 6.4559 | 6.4559 | 9.1800 | 9.1800 | 9.3948 |
| (0.062, 0.083, 0.125) | 6.3643 | 6.4519 | 6.4550 | 8.1816 | 8.1870 | 8.9746 |
| (0.062, −0.083, 0.125) | 6.3643 | 6.4519 | 6.4550 | 8.1816 | 8.1870 | 8.9746 |
| (0, 0.083, 0.125) | 6.3596 | 6.4529 | 6.4529 | 8.1343 | 8.1343 | 8.9665 |
| (0.25, 0, 0.25) | 6.3763 | 6.4514 | 6.4514 | 8.8001 | 8.8001 | 9.1310 |
| (0.25, 0.167, 0) | 6.3914 | 6.4338 | 6.4513 | 8.7842 | 8.8095 | 9.1527 |
| (0.25, −0.167, 0) | 6.3914 | 6.4338 | 6.4513 | 8.7842 | 8.8095 | 9.1527 |
| (0, 0.5, 0) | 6.3536 | 6.4508 | 6.4508 | 8.8043 | 8.8043 | 8.8505 |
| (0.375, 0, 0.25) | 6.4032 | 6.4479 | 6.4479 | 9.2212 | 9.2212 | 9.3799 |
| (0.375, 0.167, 0) | 6.3986 | 6.4257 | 6.4475 | 9.2061 | 9.2251 | 9.3789 |
| (0.375, −0.167, 0) | 6.3986 | 6.4257 | 6.4475 | 9.2061 | 9.2251 | 9.3789 |
| (0.125, 0, 0.25) | 6.3665 | 6.4462 | 6.4462 | 8.3949 | 8.3949 | 8.9551 |
| (0.125, 0.167, 0) | 6.3787 | 6.4351 | 6.4460 | 8.3788 | 8.3935 | 9.0147 |
| (0.125, −0.167, 0) | 6.3787 | 6.4351 | 6.4460 | 8.3788 | 8.3935 | 9.0147 |
| (0.062, 0, 0.25) | 6.3658 | 6.4438 | 6.4438 | 8.2666 | 8.2666 | 8.9084 |
| (0.062, 0.167, 0) | 6.3710 | 6.4375 | 6.4433 | 8.2516 | 8.2587 | 8.9860 |
| (0.062, −0.167, 0) | 6.3710 | 6.4375 | 6.4433 | 8.2516 | 8.2587 | 8.9860 |
| (0, 0, 0.25) | 6.3656 | 6.4430 | 6.4430 | 8.2207 | 8.2207 | 8.8925 |
| (0.25, 0.167, 0.25) | 6.3998 | 6.4205 | 6.4422 | 8.8570 | 8.8770 | 9.1221 |
| (0.25, −0.167, 0.25) | 6.3998 | 6.4205 | 6.4422 | 8.8570 | 8.8770 | 9.1221 |
| (0.062, 0.083, 0.25) | 6.3729 | 6.4376 | 6.4421 | 8.2966 | 8.3019 | 8.9075 |
| (0.062, −0.083, 0.25) | 6.3729 | 6.4376 | 6.4421 | 8.2966 | 8.3019 | 8.9075 |
| (0.062, 0.167, 0.125) | 6.3742 | 6.4342 | 6.4408 | 8.2873 | 8.2945 | 8.9682 |
| (0.062, −0.167, 0.125) | 6.3742 | 6.4342 | 6.4408 | 8.2873 | 8.2945 | 8.9682 |
| (0, 0.167, 0) | 6.3635 | 6.4405 | 6.4405 | 8.2083 | 8.2083 | 8.9823 |
| (0.375, 0.167, 0.25) | 6.4044 | 6.4195 | 6.4398 | 9.2467 | 9.2510 | 9.3667 |
| (0.375, −0.167, 0.25) | 6.4044 | 6.4195 | 6.4398 | 9.2467 | 9.2510 | 9.3667 |
| (0, 0.083, 0.25) | 6.3689 | 6.4393 | 6.4393 | 8.2549 | 8.2549 | 8.8955 |
| (0, 0.167, 0.125) | 6.3672 | 6.4376 | 6.4376 | 8.2457 | 8.2457 | 8.9631 |
| (0.125, 0.167, 0.25) | 6.3890 | 6.4215 | 6.4372 | 8.4967 | 8.5111 | 8.9528 |
| (0.125, −0.167, 0.25) | 6.3890 | 6.4215 | 6.4372 | 8.4967 | 8.5111 | 8.9528 |
| (0.125, 0.333, 0) | 6.3680 | 6.3943 | 6.4366 | 8.6732 | 8.6735 | 8.9817 |
| (0.125, −0.333, 0) | 6.3680 | 6.3943 | 6.4366 | 8.6732 | 8.6735 | 8.9817 |
| (0, 0.5, 0.25) | 6.3601 | 6.4357 | 6.4357 | 8.8293 | 8.8293 | 8.8668 |
| (0.5, 0, 0.5) | 6.4341 | 6.4341 | 6.4341 | 9.5407 | 9.5407 | 9.5407 |
| (0.062, 0.25, 0) | 6.3728 | 6.4166 | 6.4329 | 8.4108 | 8.4153 | 8.9716 |
| (0.062, −0.25, 0) | 6.3728 | 6.4166 | 6.4329 | 8.4108 | 8.4153 | 8.9716 |
| (0, 0.333, 0) | 6.3625 | 6.4320 | 6.4320 | 8.5506 | 8.5506 | 8.9455 |
| (0.062, 0.25, 0.125) | 6.3762 | 6.4152 | 6.4317 | 8.4385 | 8.4433 | 8.9592 |
| (0.062, −0.25, 0.125) | 6.3762 | 6.4152 | 6.4317 | 8.4385 | 8.4433 | 8.9592 |
| (0.5, 0, 0.25) | 6.4312 | 6.4316 | 6.4316 | 9.5134 | 9.5134 | 9.5384 |
| (0, 0.167, 0.25) | 6.3765 | 6.4294 | 6.4294 | 8.3493 | 8.3493 | 8.9029 |
| (0.5, 0, 0) | 6.4282 | 6.4292 | 6.4292 | 9.5007 | 9.5007 | 9.5020 |
| (0.125, 0.333, 0.25) | 6.3792 | 6.3922 | 6.4291 | 8.7376 | 8.7408 | 8.9615 |
| (0.125, −0.333, 0.25) | 6.3792 | 6.3922 | 6.4291 | 8.7376 | 8.7408 | 8.9615 |
| (0.125, 0.5, 0) | 6.3525 | 6.4275 | 6.4275 | 8.8755 | 8.8755 | 8.9306 |
| (0, 0.25, 0) | 6.3687 | 6.4266 | 6.4266 | 8.3733 | 8.3733 | 8.9689 |
| (0.375, 0, 0.5) | 6.4265 | 6.4265 | 6.4265 | 9.3125 | 9.3125 | 9.3125 |
| (0, 0.25, 0.125) | 6.3721 | 6.4252 | 6.4252 | 8.4024 | 8.4024 | 8.9552 |
| (0, 0.333, 0.25) | 6.3734 | 6.4247 | 6.4247 | 8.6287 | 8.6287 | 8.9136 |
| (0.062, 0.083, 0.375) | 6.3865 | 6.4181 | 6.4237 | 8.4592 | 8.4646 | 8.7919 |
| (0.062, −0.083, 0.375) | 6.3865 | 6.4181 | 6.4237 | 8.4592 | 8.4646 | 8.7919 |
| (0.5, 0.167, 0.25) | 6.4052 | 6.4233 | 6.4233 | 9.5226 | 9.5226 | 9.5298 |
| (0.5, 0.167, 0) | 6.4101 | 6.4232 | 6.4232 | 9.4946 | 9.4946 | 9.5140 |
| (0.062, 0, 0.375) | 6.3804 | 6.4221 | 6.4221 | 8.4372 | 8.4372 | 8.7864 |
| (0, 0, 0.375) | 6.3801 | 6.4214 | 6.4214 | 8.3994 | 8.3994 | 8.7647 |
| (0.375, 0.167, 0.5) | 6.3965 | 6.4213 | 6.4213 | 9.3147 | 9.3147 | 9.3298 |
| (0.375, −0.167, 0.5) | 6.3965 | 6.4213 | 6.4213 | 9.3147 | 9.3147 | 9.3298 |
| (0.25, 0.167, 0.5) | 6.3867 | 6.4207 | 6.4207 | 9.0107 | 9.0107 | 9.0262 |
| (0.25, −0.167, 0.5) | 6.3867 | 6.4207 | 6.4207 | 9.0107 | 9.0107 | 9.0262 |
| (0, 0.083, 0.375) | 6.3828 | 6.4204 | 6.4204 | 8.4250 | 8.4250 | 8.7737 |
| (0.125, 0.5, 0.25) | 6.3618 | 6.4164 | 6.4164 | 8.9000 | 8.9000 | 8.9430 |
| (0.125, 0.167, 0.5) | 6.3920 | 6.4135 | 6.4135 | 8.7526 | 8.7526 | 8.7685 |
| (0.125, −0.167, 0.5) | 6.3920 | 6.4135 | 6.4135 | 8.7526 | 8.7526 | 8.7685 |
| (0.5, 0.167, 0.5) | 6.4125 | 6.4125 | 6.4125 | 9.5452 | 9.5452 | 9.5452 |
| (0.25, 0, 0.5) | 6.4115 | 6.4115 | 6.4115 | 8.9858 | 8.9858 | 8.9858 |
| (0.25, 0.333, 0) | 6.3838 | 6.3912 | 6.4112 | 8.9658 | 8.9696 | 9.1260 |
| (0.25, −0.333, 0) | 6.3838 | 6.3912 | 6.4112 | 8.9658 | 8.9696 | 9.1260 |
| (0.25, 0.333, 0.25) | 6.3826 | 6.3930 | 6.4071 | 9.0054 | 9.0079 | 9.1225 |
| (0.25, −0.333, 0.25) | 6.3826 | 6.3930 | 6.4071 | 9.0054 | 9.0079 | 9.1225 |
| (0.125, 0.333, 0.5) | 6.3854 | 6.4068 | 6.4068 | 8.8720 | 8.8720 | 8.8832 |
| (0.125, −0.333, 0.5) | 6.3854 | 6.4068 | 6.4068 | 8.8720 | 8.8720 | 8.8832 |
| (0.375, 0.333, 0) | 6.3817 | 6.3854 | 6.4044 | 9.2833 | 9.2878 | 9.3604 |
| (0.375, −0.333, 0) | 6.3817 | 6.3854 | 6.4044 | 9.2833 | 9.2878 | 9.3604 |
| (0, 0.167, 0.5) | 6.4032 | 6.4032 | 6.4032 | 8.6564 | 8.6564 | 8.6564 |
| (0.125, 0, 0.5) | 6.4016 | 6.4016 | 6.4016 | 8.7055 | 8.7055 | 8.7055 |
| (0, 0.333, 0.5) | 6.4015 | 6.4015 | 6.4015 | 8.7943 | 8.7943 | 8.7943 |
| (0, 0, 0.5) | 6.3993 | 6.3993 | 6.3993 | 8.5923 | 8.5923 | 8.5923 |
| (0.25, 0.333, 0.5) | 6.3680 | 6.3988 | 6.3988 | 9.0821 | 9.0821 | 9.0906 |
| (0.25, −0.333, 0.5) | 6.3680 | 6.3988 | 6.3988 | 9.0821 | 9.0821 | 9.0906 |
| (0.375, 0.333, 0.25) | 6.3803 | 6.3840 | 6.3973 | 9.2991 | 9.3077 | 9.3555 |
| (0.375, −0.333, 0.25) | 6.3803 | 6.3840 | 6.3973 | 9.2991 | 9.3077 | 9.3555 |
| (0, 0.5, 0.5) | 6.3960 | 6.3960 | 6.3960 | 8.8692 | 8.8692 | 8.8692 |
| (0.5, 0.333, 0) | 6.3745 | 6.3898 | 6.3898 | 9.4847 | 9.4847 | 9.5317 |
| (0.125, 0.5, 0.5) | 6.3887 | 6.3887 | 6.3887 | 8.9402 | 8.9402 | 8.9402 |
| (0.5, 0.333, 0.25) | 6.3654 | 6.3876 | 6.3876 | 9.5071 | 9.5071 | 9.5454 |
| (0.25, 0.5, 0) | 6.3644 | 6.3860 | 6.3860 | 9.0698 | 9.0698 | 9.1229 |
| (0.375, 0.333, 0.5) | 6.3639 | 6.3845 | 6.3845 | 9.3301 | 9.3301 | 9.3509 |
| (0.375, −0.333, 0.5) | 6.3639 | 6.3845 | 6.3845 | 9.3301 | 9.3301 | 9.3509 |
| (0.25, 0.5, 0.25) | 6.3655 | 6.3805 | 6.3805 | 9.0885 | 9.0885 | 9.1291 |
| (0.5, 0.333, 0.5) | 6.3720 | 6.3720 | 6.3720 | 9.5455 | 9.5455 | 9.5455 |
| (0.375, 0.5, 0) | 6.3557 | 6.3712 | 6.3712 | 9.3271 | 9.3271 | 9.3408 |
| (0.25, 0.5, 0.5) | 6.3708 | 6.3708 | 6.3708 | 9.1215 | 9.1215 | 9.1215 |
| (0.375, 0.5, 0.25) | 6.3531 | 6.3672 | 6.3672 | 9.3342 | 9.3342 | 9.3482 |
| (0.5, 0.5, 0) | 6.3535 | 6.3609 | 6.3609 | 9.4788 | 9.4788 | 9.5355 |
| (0.5, 0.5, 0.25) | 6.3510 | 6.3595 | 6.3595 | 9.4976 | 9.4976 | 9.5487 |
| (0.375, 0.5, 0.5) | 6.3572 | 6.3572 | 6.3572 | 9.3483 | 9.3483 | 9.3483 |
| (0.5, 0.5, 0.5) | 6.3538 | 6.3538 | 6.3538 | 9.5382 | 9.5382 | 9.5382 |

BoltzTraP2 returned 6.4703 eV for the valence band's top and 8.0479 eV for the conduction band's bottom. Their difference is a gap of 1.578 eV, against 0.571 eV in the run that relaxed the cell, which had rVV10 and other settings, and no Hubbard term. The gap is left as it is, with no hybrid's correction.

A series can swing between its points, so 32 further k-points beside the edges were calculated and kept out of the fit:

| k | V1 calculated | V1 fitted | C1 calculated | C1 fitted |
| --- | --- | --- | --- | --- |
| (−0.009, −0.007, 0.007) | 6.4646 | 6.4647 | 8.0494 | 8.0494 |
| (−0.007, 0.019, −0.039) | 6.4637 | 6.4638 | 8.0553 | 8.0548 |
| (0.024, −0.047, −0.024) | 6.4625 | 6.4626 | 8.0708 | 8.0707 |
| (0.044, 0.038, −0.102) | 6.4603 | 6.4604 | 8.1128 | 8.1122 |
| (−0.009, −0.007, 0.257) | 6.4419 | 6.4420 | 8.2312 | 8.2300 |
| (−0.007, 0.019, 0.211) | 6.4487 | 6.4483 | 8.1761 | 8.1799 |
| (0.024, −0.047, 0.226) | 6.4459 | 6.4457 | 8.2089 | 8.2116 |
| (0.044, 0.038, 0.148) | 6.4564 | 6.4563 | 8.1444 | 8.1456 |
| (−0.009, 0.159, 0.007) | 6.4425 | 6.4425 | 8.1965 | 8.1964 |
| (−0.007, 0.185, −0.039) | 6.4365 | 6.4364 | 8.2464 | 8.2469 |
| (0.024, 0.12, −0.024) | 6.4516 | 6.4516 | 8.1416 | 8.1414 |
| (0.044, 0.205, −0.102) | 6.4344 | 6.4342 | 8.3214 | 8.3225 |
| (−0.009, 0.159, 0.257) | 6.4304 | 6.4303 | 8.3473 | 8.3476 |
| (−0.007, 0.185, 0.211) | 6.4300 | 6.4302 | 8.3404 | 8.3392 |
| (0.024, 0.12, 0.226) | 6.4394 | 6.4393 | 8.2678 | 8.2679 |
| (0.044, 0.205, 0.148) | 6.4331 | 6.4330 | 8.3449 | 8.3453 |
| (−0.009, 0.493, 0.007) | 6.4508 | 6.4508 | 8.8028 | 8.8039 |
| (−0.007, −0.481, −0.039) | 6.4503 | 6.4505 | 8.7953 | 8.8002 |
| (0.024, 0.453, −0.024) | 6.4497 | 6.4501 | 8.7637 | 8.7792 |
| (0.044, −0.462, −0.102) | 6.4467 | 6.4480 | 8.7878 | 8.7984 |
| (0.116, −0.007, 0.007) | 6.4673 | 6.4673 | 8.2254 | 8.2256 |
| (0.119, 0.019, −0.039) | 6.4669 | 6.4670 | 8.2368 | 8.2371 |
| (0.149, −0.047, −0.024) | 6.4676 | 6.4677 | 8.3365 | 8.3363 |
| (0.169, 0.038, −0.102) | 6.4658 | 6.4657 | 8.4243 | 8.4245 |
| (0.241, −0.007, 0.007) | 6.4696 | 6.4694 | 8.6786 | 8.6796 |
| (0.244, 0.019, −0.039) | 6.4696 | 6.4695 | 8.6901 | 8.6899 |
| (0.274, −0.047, −0.024) | 6.4688 | 6.4692 | 8.8122 | 8.8060 |
| (0.294, 0.038, −0.102) | 6.4653 | 6.4671 | 8.9013 | 8.8874 |
| (0.366, −0.007, 0.007) | 6.4579 | 6.4585 | 9.1504 | 9.1456 |
| (0.369, 0.019, −0.039) | 6.4580 | 6.4585 | 9.1588 | 9.1552 |
| (0.399, −0.047, −0.024) | 6.4537 | 6.4517 | 9.2541 | 9.2701 |
| (0.419, 0.038, −0.102) | 6.4489 | 6.4455 | 9.3190 | 9.3467 |

Over all the bands, weighted by how near each level is to its edge, the root mean square miss is 0.9 meV. The series overshoots the calculated edges by 1 meV at most.

### Valleys and band edges

A valley is a minimum of a band's distance from the gap. Minima with a barrier of under 15 meV between them count as one valley, which is placed at a point of symmetry if it holds one, and its depth is that of its lowest point. These lie within 0.3 eV of their edge. Copies are those that symmetry makes, less any that are joined in that way, and more copies or bands hold more carriers at the same energy. Each band here holds one electron to a cell, since the two spins are counted apart.

| Carriers | k | Depth (eV) | Copies | Bands |
| --- | --- | --- | --- | --- |
| holes | (0, 0, 0) | 0.000 | 1 | 2 |
| holes | (0, 0.5, 0) | 0.019 | 1 | 2 |
| holes | (0.5, 0, 0.5) | 0.036 | 1 | 2 |
| holes | (0, 0, 0) | 0.168 | 1 | 2 |
| holes | (0, 0.5, 0.5) | 0.254 | 1 | 2 |
| electrons | (0, 0, 0) | 0.000 | 1 | 2 |

The highest valence band is 0.12 eV wide among the calculated points, and the lowest conduction band 1.50 eV.

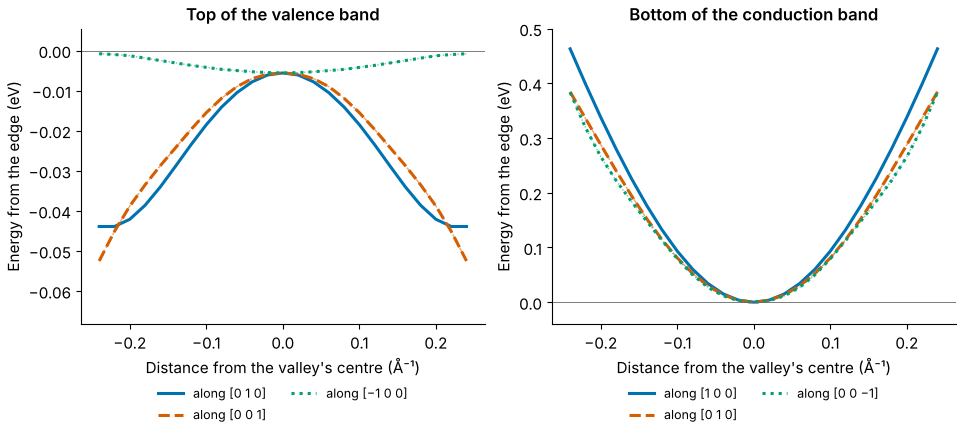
The interpolated bands of GdMnSbO5 (S3) near each edge, in r²SCAN+U, along the three principal axes of that side's conductivity. Thick lines are the band at the edge, and thin ones any of the next three that come into view. The two panels have their own scales.

The band at the holes' edge, in eV from that edge, through k = (0, 0, 0):

| Distance (Å⁻¹) | Along [0 1 0] | Along [0 0 1] | Along [−1 0 0] |
| --- | --- | --- | --- |
| −0.24 | −0.0439 | −0.0525 | −0.0008 |
| −0.22 | −0.0439 | −0.0451 | −0.0010 |
| −0.20 | −0.0421 | −0.0388 | −0.0013 |
| −0.18 | −0.0386 | −0.0335 | −0.0019 |
| −0.16 | −0.0340 | −0.0287 | −0.0025 |
| −0.14 | −0.0288 | −0.0242 | −0.0031 |
| −0.12 | −0.0235 | −0.0197 | −0.0037 |
| −0.10 | −0.0185 | −0.0155 | −0.0042 |
| −0.08 | −0.0141 | −0.0119 | −0.0047 |
| −0.06 | −0.0105 | −0.0090 | −0.0050 |
| −0.04 | −0.0078 | −0.0070 | −0.0053 |
| −0.02 | −0.0061 | −0.0059 | −0.0055 |
| 0.00 | −0.0056 | −0.0056 | −0.0056 |
| 0.02 | −0.0061 | −0.0059 | −0.0055 |
| 0.04 | −0.0078 | −0.0070 | −0.0053 |
| 0.06 | −0.0105 | −0.0090 | −0.0050 |
| 0.08 | −0.0141 | −0.0119 | −0.0047 |
| 0.10 | −0.0185 | −0.0155 | −0.0042 |
| 0.12 | −0.0235 | −0.0197 | −0.0037 |
| 0.14 | −0.0288 | −0.0242 | −0.0031 |
| 0.16 | −0.0340 | −0.0287 | −0.0025 |
| 0.18 | −0.0386 | −0.0335 | −0.0019 |
| 0.20 | −0.0421 | −0.0388 | −0.0013 |
| 0.22 | −0.0439 | −0.0451 | −0.0010 |
| 0.24 | −0.0439 | −0.0525 | −0.0008 |

Its rise is its mean move away from the gap at ±0.04 Å⁻¹, and a parabola has m/mₑ = 3.81 eV Å² × k² over that rise. These masses are the fitted series' at this one point, and the next section's average over all the warm carriers.

| Along | Rise (meV) | Mass (mₑ) |
| --- | --- | --- |
| [0 1 0] | 2.20 | 2.8 |
| [0 0 1] | 1.40 | 4.4 |
| [−1 0 0] | −0.30 | bends towards the gap |

The band at the electrons' edge, in eV from that edge, through k = (0, 0, 0):

| Distance (Å⁻¹) | Along [1 0 0] | Along [0 1 0] | Along [0 0 −1] |
| --- | --- | --- | --- |
| −0.24 | 0.4631 | 0.3845 | 0.3833 |
| −0.22 | 0.3991 | 0.3360 | 0.3193 |
| −0.20 | 0.3380 | 0.2879 | 0.2660 |
| −0.18 | 0.2803 | 0.2405 | 0.2225 |
| −0.16 | 0.2264 | 0.1951 | 0.1844 |
| −0.14 | 0.1770 | 0.1528 | 0.1483 |
| −0.12 | 0.1324 | 0.1145 | 0.1129 |
| −0.10 | 0.0934 | 0.0810 | 0.0794 |
| −0.08 | 0.0604 | 0.0527 | 0.0501 |
| −0.06 | 0.0342 | 0.0301 | 0.0272 |
| −0.04 | 0.0152 | 0.0135 | 0.0116 |
| −0.02 | 0.0038 | 0.0034 | 0.0028 |
| 0.00 | 0.0000 | 0.0000 | 0.0000 |
| 0.02 | 0.0038 | 0.0034 | 0.0028 |
| 0.04 | 0.0152 | 0.0135 | 0.0116 |
| 0.06 | 0.0342 | 0.0301 | 0.0272 |
| 0.08 | 0.0604 | 0.0527 | 0.0501 |
| 0.10 | 0.0934 | 0.0810 | 0.0794 |
| 0.12 | 0.1324 | 0.1145 | 0.1129 |
| 0.14 | 0.1770 | 0.1528 | 0.1483 |
| 0.16 | 0.2264 | 0.1951 | 0.1844 |
| 0.18 | 0.2803 | 0.2405 | 0.2225 |
| 0.20 | 0.3380 | 0.2879 | 0.2660 |
| 0.22 | 0.3991 | 0.3360 | 0.3193 |
| 0.24 | 0.4631 | 0.3845 | 0.3833 |

Its rises and masses are found in the same way.

| Along | Rise (meV) | Mass (mₑ) |
| --- | --- | --- |
| [1 0 0] | 15.20 | 0.40 |
| [0 1 0] | 13.50 | 0.45 |
| [0 0 −1] | 11.60 | 0.53 |

### Effective masses

The mass that counts for conduction averages over every valley and band that the carriers occupy. With one time τ between collisions, σ = ne²τ/m, so the calculated σ/τ and n give the tensor 1/m without any knowledge of τ.

For holes at 300 K, BoltzTraP2 returned these densities and conductivities, with σ/τ in 10¹⁶ S/(m s):

| Fermi level into the band (eV) | Holes per cm³ | xx | xy | xz | yy | yz | zz |
| --- | --- | --- | --- | --- | --- | --- | --- |
| −0.300 | 1.03×10¹⁶ | 0.0012 | 0.0000 | 0.0000 | 0.0040 | 0.0000 | 0.0024 |
| −0.280 | 2.24×10¹⁶ | 0.0026 | 0.0000 | 0.0000 | 0.0086 | 0.0000 | 0.0053 |
| −0.260 | 4.85×10¹⁶ | 0.0056 | 0.0000 | 0.0000 | 0.0187 | 0.0000 | 0.0114 |
| −0.240 | 1.05×10¹⁷ | 0.0122 | 0.0000 | 0.0000 | 0.0405 | 0.0000 | 0.0248 |
| −0.220 | 2.28×10¹⁷ | 0.0265 | 0.0000 | 0.0000 | 0.0878 | 0.0000 | 0.0538 |
| −0.200 | 4.94×10¹⁷ | 0.0575 | 0.0000 | 0.0000 | 0.1903 | 0.0000 | 0.1166 |
| −0.180 | 1.07×10¹⁸ | 0.1246 | 0.0000 | 0.0000 | 0.4123 | 0.0000 | 0.2526 |
| −0.160 | 2.32×10¹⁸ | 0.2699 | 0.0000 | 0.0000 | 0.8932 | 0.0000 | 0.5473 |
| −0.140 | 5.02×10¹⁸ | 0.5845 | 0.0000 | 0.0000 | 1.9338 | 0.0000 | 1.1848 |
| −0.120 | 1.09×10¹⁹ | 1.2642 | 0.0000 | 0.0000 | 4.1805 | 0.0000 | 2.5612 |
| −0.100 | 2.35×10¹⁹ | 2.7272 | 0.0000 | 0.0000 | 9.0098 | 0.0000 | 5.5192 |
| −0.080 | 5.05×10¹⁹ | 5.8516 | 0.0000 | 0.0000 | 19.2906 | 0.0000 | 11.8135 |

Between those rows, the 1.0×10¹⁷ holes per cm³ of a net doping of 10¹⁷ have this σ/τ, in the same unit:

```
    0.011640     0.000000     0.000000
    0.000000     0.038527     0.000000
    0.000000     0.000000     0.023606
```

Dividing by ne²/mₑ = 0.2818, also in that unit, gives 1/m in 1/mₑ:

```
    0.04131     0.00000     0.00000
    0.00000     0.13672     0.00000
    0.00000     0.00000     0.08377
```

Its principal masses are 7.3 along [0 1 0], 12 along [0 0 1] and 24 along [1 0 0]. The conductivity mass of grains side by side is their harmonic mean, 11.5 mₑ. The Fermi level lies 0.241 eV from the edge, inside the gap, where one parabolic band of free electrons would hold 2.22×10¹⁵ per cm³. The density-of-states mass is therefore (1.00×10¹⁷/2.22×10¹⁵)^(2/3) = 12.7 mₑ.

With four different tenths of the k-points left out of the fit, though never the two at the edges, the conductivity mass is 11.55, 11.60, 11.63 and 11.33. Its largest change, 0.17 mₑ, is taken as the error from the sampling.

For electrons at 300 K, BoltzTraP2 returned these densities and conductivities, with σ/τ in 10¹⁶ S/(m s):

| Fermi level into the band (eV) | Electrons per cm³ | xx | xy | xz | yy | yz | zz |
| --- | --- | --- | --- | --- | --- | --- | --- |
| −0.168 | 1.19×10¹⁶ | 0.0805 | 0.0000 | 0.0000 | 0.0695 | 0.0000 | 0.0665 |
| −0.148 | 2.57×10¹⁶ | 0.1744 | 0.0000 | 0.0000 | 0.1507 | 0.0000 | 0.1440 |
| −0.128 | 5.56×10¹⁶ | 0.3775 | 0.0000 | 0.0000 | 0.3261 | 0.0000 | 0.3117 |
| −0.108 | 1.20×10¹⁷ | 0.8158 | 0.0000 | 0.0000 | 0.7047 | 0.0000 | 0.6736 |
| −0.088 | 2.59×10¹⁷ | 1.7570 | 0.0000 | 0.0000 | 1.5177 | 0.0000 | 1.4510 |
| −0.068 | 5.53×10¹⁷ | 3.7568 | 0.0000 | 0.0000 | 3.2446 | 0.0000 | 3.1036 |
| −0.048 | 1.17×10¹⁸ | 7.9154 | 0.0000 | 0.0000 | 6.8337 | 0.0000 | 6.5434 |
| −0.028 | 2.39×10¹⁸ | 16.2148 | 0.0000 | 0.0000 | 13.9888 | 0.0000 | 13.4200 |
| −0.008 | 4.68×10¹⁸ | 31.6534 | 0.0000 | 0.0000 | 27.2728 | 0.0000 | 26.2463 |
| +0.012 | 8.56×10¹⁸ | 57.6107 | 0.0000 | 0.0000 | 49.5373 | 0.0000 | 47.8760 |
| +0.032 | 1.44×10¹⁹ | 96.4431 | 0.0000 | 0.0000 | 82.7021 | 0.0000 | 80.2663 |
| +0.052 | 2.24×10¹⁹ | 148.6120 | 0.0000 | 0.0000 | 127.0250 | 0.0000 | 123.5820 |
| +0.072 | 3.26×10¹⁹ | 213.1540 | 0.0000 | 0.0000 | 181.5410 | 0.0000 | 176.4700 |
| +0.092 | 4.47×10¹⁹ | 288.6550 | 0.0000 | 0.0000 | 244.9120 | 0.0000 | 236.9510 |
| +0.112 | 5.87×10¹⁹ | 373.8690 | 0.0000 | 0.0000 | 315.9590 | 0.0000 | 303.1640 |
| +0.132 | 7.47×10¹⁹ | 467.9030 | 0.0000 | 0.0000 | 393.7910 | 0.0000 | 373.7910 |

Between those rows, the 1.0×10¹⁷ electrons per cm³ of a net doping of 10¹⁷ have this σ/τ, in the same unit:

```
    0.6792     0.0000     0.0000
    0.0000     0.5868     0.0000
    0.0000     0.0000     0.5609
```

Dividing by ne²/mₑ = 0.2818, also in that unit, gives 1/m in 1/mₑ:

```
    2.410     0.000     0.000
    0.000     2.082     0.000
    0.000     0.000     1.990
```

Its principal masses are 0.41 along [1 0 0], 0.48 along [0 1 0] and 0.50 along [0 0 1]. The conductivity mass of grains side by side is their harmonic mean, 0.463 mₑ. The Fermi level lies 0.112 eV from the edge, inside the gap, where one parabolic band of free electrons would hold 3.23×10¹⁷ per cm³. The density-of-states mass is therefore (1.00×10¹⁷/3.23×10¹⁷)^(2/3) = 0.457 mₑ.

With four different tenths of the k-points left out of the fit, though never the two at the edges, the conductivity mass is 0.4614, 0.4637, 0.4626 and 0.4632. Its largest change, 0.0014 mₑ, is taken as the error from the sampling. BoltzTraP2's four fits and sums, for both carriers, took 10 s on 4 CPUs (AMD EPYC).

Hotter carriers reach further from the edge, where a band is no longer a parabola and other valleys begin:

| Carriers | T (K) | Lightest | Middle | Heaviest | Conductivity mass | Density-of-states mass |
| --- | --- | --- | --- | --- | --- | --- |
| holes | 300 | 7.31 | 11.9 | 24.2 | 11.5 | 12.7 |
| holes | 600 | 14.5 | 23.4 | over 30 | 22.2 | 12.1 |
| holes | 900 | 22.8 | over 30 | over 30 | over 30 | 10.7 |
| electrons | 300 | 0.415 | 0.480 | 0.502 | 0.463 | 0.457 |
| electrons | 600 | 0.439 | 0.519 | 0.541 | 0.496 | 0.470 |
| electrons | 900 | 0.466 | 0.564 | 0.587 | 0.534 | 0.487 |

### The undoped crystal

A band holds carriers as N = 2(m kT/2πħ²)^(3/2) levels at its edge would, with m the density-of-states mass above. Heat then excites nᵢ = √(N_c N_v) exp(−E_g/2kT) of each kind. The gap is 1.578 eV, as these bands have it, and is kept at its value for atoms at rest.

| T (K) | N_c (per cm³) | N_v (per cm³) | E_g/2kT | nᵢ (per cm³) | Fermi level above the valence top (eV) |
| --- | --- | --- | --- | --- | --- |
| 300 | 7.76×10¹⁸ | 1.13×10²¹ | 30.51 | 5.25×10⁶ | 0.853 |
| 600 | 2.29×10¹⁹ | 2.97×10²¹ | 15.26 | 6.17×10¹³ | 0.915 |
| 900 | 4.43×10¹⁹ | 4.59×10²¹ | 10.17 | 1.73×10¹⁶ | 0.969 |

### The Hall effect

With one kind of carrier alone, a Hall measurement gives n/r in place of the carriers' density n. With one time between collisions, the factor r is 1 for a single parabolic band, and departs from it where bands are warped or where light and heavy carriers conduct together. The sums were taken on a mesh of 99×75×49. For each carrier, S is the sum of v²(−∂f/∂E) along an axis, in 1/mₑ, and A is that of the slopes times the band's curvature in the plane of two axes, in 1/mₑ². For a field along axis 3, r₃ = A₁₂/(S₁S₂), and likewise for the others. None is given where the carriers would have to move along an axis with a mass over 3, since they would hop. A time that changes with energy would raise r. The fit and these sums took 12 s on 16 CPUs (AMD EPYC).

For electrons, axes 1, 2 and 3 lie along [−1 0 0], [0 1 0] and [0 0 1].

| T (K) | Per cm³ | S₁ | S₂ | S₃ | A₂₃ | A₁₃ | A₁₂ | r₁ | r₂ | r₃ |
| --- | --- | --- | --- | --- | --- | --- | --- | --- | --- | --- |
| 300 | 10¹⁷ | 2.411 | 2.082 | 1.992 | 4.153 | 4.806 | 5.023 | 1.00 | 1.00 | 1.00 |
| 300 | 10¹⁹ | 2.383 | 2.048 | 1.982 | 4.066 | 4.731 | 4.884 | 1.00 | 1.00 | 1.00 |
| 300 | 10²⁰ | 2.175 | 1.819 | 1.699 | 3.104 | 3.710 | 3.963 | 1.00 | 1.00 | 1.00 |
| 600 | 10¹⁷ | 2.276 | 1.927 | 1.849 | 3.597 | 4.238 | 4.413 | 1.01 | 1.01 | 1.01 |
| 600 | 10¹⁹ | 2.256 | 1.905 | 1.827 | 3.515 | 4.154 | 4.325 | 1.01 | 1.01 | 1.01 |
| 600 | 10²⁰ | 2.107 | 1.736 | 1.643 | 2.879 | 3.486 | 3.684 | 1.01 | 1.01 | 1.01 |
| 900 | 10¹⁷ | 2.144 | 1.773 | 1.703 | 3.084 | 3.707 | 3.864 | 1.02 | 1.02 | 1.02 |
| 900 | 10¹⁹ | 2.129 | 1.756 | 1.687 | 3.027 | 3.647 | 3.803 | 1.02 | 1.02 | 1.02 |
| 900 | 10²⁰ | 2.015 | 1.621 | 1.562 | 2.590 | 3.194 | 3.334 | 1.02 | 1.01 | 1.02 |

### Limits

A mass's error bar is its largest change when a tenth of the k-points is left out of the fit. That covers the sampling alone, and not the functional or the model. Two of the holes' bands meet within 0.1 eV of the edge. The series rounds such a crossing, which can move the mass by more than its error bar. Spin–orbit coupling is left out, though it's strong in the open f shell of Gd. So the moments are of spin alone, and wherever f states carry the current these values may be off by far more than their error bars. Any open shell's filling is the one in which the run settled, and wasn't compared with others. No Boltzmann mobility is given. Moments that heat has disordered would scatter the carriers and change their bands, which this calculation leaves out. Whether the crystal can be doped is a question for its defects.

## Thermoelectric transport in GdMnSbO5 (S3)

The bands are VASP's, in r²SCAN, with a Hubbard U where the polymorph has one.

The values are those of state S3, which stands for the polymorph. The bands, and any rates of scattering, are those of the calculation of the carriers.

### From the bands alone

The Seebeck coefficient S is the mean entropy that a carrier takes with it, over its charge. It depends on how the time between collisions changes with energy, and not on its size, so with few carriers, all of one kind, the bands nearly settle it. Rigid bands are filled to each doping. Two simple models show how much it hangs on the scattering: one time for all carriers, and a rate in proportion to the density of states, as sound waves give. σ/τ is the conductivity for each second of that one time. A mean S is tr(σS)/tr σ, in which each direction counts by its conductivity, so off-diagonal terms can put it outside the three entries shown. The second model's rate can turn the sign of S, which is that model's doing and no prediction. Where heat excites about as many carriers as the doping gives, electrons and holes cancel in S, which then hangs on the gap and on the ratio of their times.

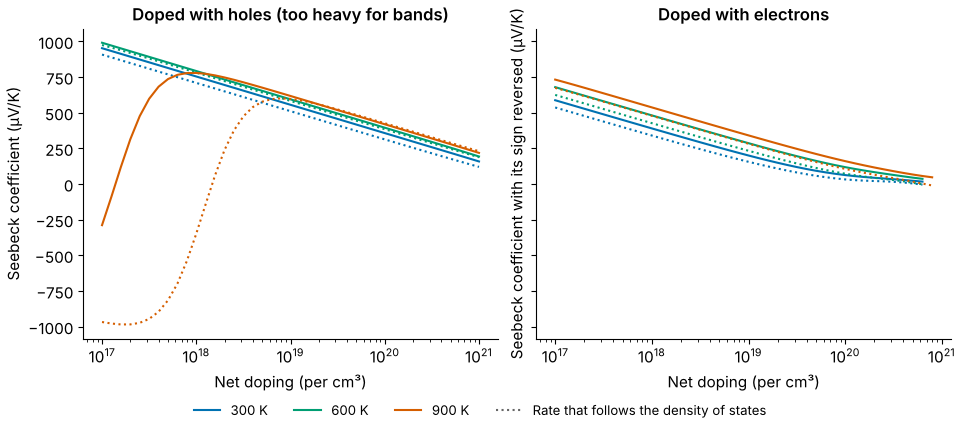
The Seebeck coefficient of GdMnSbO5 (S3) from its bands alone, for grains side by side. Solid lines give every carrier the same time between collisions, and dotted ones a rate of scattering in proportion to the density of states. Where the carriers are too heavy for bands, the values are only formal.

With holes, which are too heavy for band transport, so that these are formal values, BoltzTraP2's sums give the following, with S in μV/K:

| T (K) | Net doping per cm³ | Fermi level into the band (eV) | S xx | S yy | S zz | Mean S | Mean S in the second model | σ/τ (S/(m s)) |
| --- | --- | --- | --- | --- | --- | --- | --- | --- |
| 300 | 10¹⁷ | −0.241 | +968 | +952 | +946 | +953 | +908 | 2.46×10¹⁴ |
| 300 | 3×10¹⁷ | −0.213 | +873 | +857 | +852 | +858 | +813 | 7.38×10¹⁴ |
| 300 | 10¹⁸ | −0.182 | +770 | +753 | +748 | +754 | +709 | 2.46×10¹⁵ |
| 300 | 3×10¹⁸ | −0.153 | +675 | +658 | +653 | +659 | +615 | 7.37×10¹⁵ |
| 300 | 10¹⁹ | −0.122 | +571 | +555 | +550 | +556 | +511 | 2.45×10¹⁶ |
| 300 | 3×10¹⁹ | −0.094 | +476 | +460 | +455 | +461 | +416 | 7.34×10¹⁶ |
| 300 | 10²⁰ | −0.062 | +372 | +357 | +351 | +357 | +313 | 2.42×10¹⁷ |
| 300 | 3×10²⁰ | −0.032 | +277 | +262 | +256 | +263 | +220 | 6.99×10¹⁷ |
| 300 | 10²¹ | +0.004 | +171 | +158 | +152 | +158 | +120 | 2.06×10¹⁸ |
| 600 | 10¹⁷ | −0.533 | +1004 | +983 | +997 | +991 | +975 | 1.27×10¹⁴ |
| 600 | 3×10¹⁷ | −0.476 | +909 | +888 | +902 | +896 | +884 | 3.81×10¹⁴ |
| 600 | 10¹⁸ | −0.413 | +805 | +784 | +798 | +792 | +781 | 1.27×10¹⁵ |
| 600 | 3×10¹⁸ | −0.357 | +711 | +690 | +704 | +698 | +687 | 3.81×10¹⁵ |
| 600 | 10¹⁹ | −0.294 | +607 | +586 | +600 | +594 | +583 | 1.27×10¹⁶ |
| 600 | 3×10¹⁹ | −0.237 | +512 | +491 | +505 | +499 | +488 | 3.79×10¹⁶ |
| 600 | 10²⁰ | −0.175 | +408 | +387 | +401 | +395 | +385 | 1.25×10¹⁷ |
| 600 | 3×10²⁰ | −0.117 | +313 | +291 | +306 | +300 | +290 | 3.67×10¹⁷ |
| 600 | 10²¹ | −0.049 | +207 | +183 | +202 | +193 | +188 | 1.12×10¹⁸ |
| 900 | 10¹⁷ | −0.830 | −588 | −87 | −233 | −288 | −967 | 2.41×10¹⁴ |
| 900 | 3×10¹⁷ | −0.747 | +326 | +663 | +616 | +573 | −953 | 3.11×10¹⁴ |
| 900 | 10¹⁸ | −0.654 | +755 | +774 | +800 | +779 | −348 | 8.76×10¹⁴ |
| 900 | 3×10¹⁸ | −0.569 | +726 | +701 | +736 | +717 | +456 | 2.58×10¹⁵ |
| 900 | 10¹⁹ | −0.475 | +631 | +600 | +636 | +618 | +597 | 8.59×10¹⁵ |
| 900 | 3×10¹⁹ | −0.390 | +537 | +505 | +541 | +523 | +527 | 2.57×10¹⁶ |
| 900 | 10²⁰ | −0.296 | +433 | +401 | +438 | +419 | +426 | 8.52×10¹⁶ |
| 900 | 3×10²⁰ | −0.209 | +338 | +305 | +343 | +324 | +332 | 2.51×10¹⁷ |
| 900 | 10²¹ | −0.110 | +233 | +198 | +240 | +219 | +230 | 7.82×10¹⁷ |

With four different tenths of the k-points left out of the fit, the mean S at 300 K and 10¹⁹ holes per cm³ is +555.8, +556.1, +555.9 and +554.0.

With electrons, BoltzTraP2's sums give the following, with S in μV/K:

| T (K) | Net doping per cm³ | Fermi level into the band (eV) | S xx | S yy | S zz | Mean S | Mean S in the second model | σ/τ (S/(m s)) |
| --- | --- | --- | --- | --- | --- | --- | --- | --- |
| 300 | 10¹⁷ | −0.112 | −588 | −586 | −589 | −588 | −537 | 6.09×10¹⁵ |
| 300 | 3×10¹⁷ | −0.084 | −494 | −492 | −494 | −493 | −443 | 1.83×10¹⁶ |
| 300 | 10¹⁸ | −0.052 | −391 | −389 | −391 | −390 | −340 | 6.08×10¹⁶ |
| 300 | 3×10¹⁸ | −0.021 | −298 | −296 | −298 | −297 | −249 | 1.82×10¹⁷ |
| 300 | 10¹⁹ | +0.018 | −201 | −199 | −200 | −200 | −156 | 6.02×10¹⁷ |
| 300 | 3×10¹⁹ | +0.068 | −124 | −122 | −121 | −122 | −84 | 1.76×10¹⁸ |
| 300 | 10²⁰ | +0.160 | −65 | −63 | −60 | −63 | −33 | 5.35×10¹⁸ |
| 300 | 3×10²⁰ | +0.312 | −35 | −31 | −39 | −35 | −17 | 1.40×10¹⁹ |
| 600 | 10¹⁷ | −0.281 | −682 | −678 | −678 | −680 | −625 | 5.68×10¹⁵ |
| 600 | 3×10¹⁷ | −0.224 | −587 | −584 | −583 | −585 | −530 | 1.70×10¹⁶ |
| 600 | 10¹⁸ | −0.161 | −484 | −480 | −480 | −481 | −427 | 5.68×10¹⁶ |
| 600 | 3×10¹⁸ | −0.103 | −390 | −386 | −386 | −388 | −333 | 1.70×10¹⁷ |
| 600 | 10¹⁹ | −0.035 | −289 | −285 | −285 | −287 | −233 | 5.62×10¹⁷ |
| 600 | 3×10¹⁹ | +0.036 | −202 | −198 | −197 | −199 | −148 | 1.65×10¹⁸ |
| 600 | 10²⁰ | +0.144 | −121 | −116 | −118 | −119 | −73 | 5.15×10¹⁸ |
| 600 | 3×10²⁰ | +0.302 | −69 | −61 | −68 | −66 | −30 | 1.37×10¹⁹ |
| 900 | 10¹⁷ | −0.470 | −737 | −729 | −731 | −732 | −674 | 5.43×10¹⁵ |
| 900 | 3×10¹⁷ | −0.387 | −645 | −637 | −639 | −641 | −582 | 1.59×10¹⁶ |
| 900 | 10¹⁸ | −0.293 | −542 | −534 | −536 | −538 | −479 | 5.28×10¹⁶ |
| 900 | 3×10¹⁸ | −0.207 | −447 | −440 | −442 | −443 | −385 | 1.58×10¹⁷ |
| 900 | 10¹⁹ | −0.110 | −345 | −338 | −339 | −341 | −283 | 5.23×10¹⁷ |
| 900 | 3×10¹⁹ | −0.014 | −255 | −247 | −249 | −251 | −194 | 1.54×10¹⁸ |
| 900 | 10²⁰ | +0.115 | −165 | −156 | −160 | −161 | −106 | 4.88×10¹⁸ |
| 900 | 3×10²⁰ | +0.284 | −101 | −86 | −91 | −93 | −44 | 1.30×10¹⁹ |

With four different tenths of the k-points left out of the fit, the mean S at 300 K and 10¹⁹ electrons per cm³ is −199.4, −200.6, −200.1 and −200.3.

### Limits

The error bar on a Seebeck coefficient from the bands alone is its largest change when a tenth of the k-points is left out of the fit. That covers the sampling alone, and not the functional or the model. Two of the holes' bands meet within 0.1 eV of the edge. The series rounds such a crossing, which can move the mass by more than its error bar. U − J is 1.8 eV on Mn d, as fixed by matching HSE06's moment in this compound; 4.7 eV on Gd f, as fixed by linear response in this compound. The moments were started opposed, as in the lowest of the calculated orders that fit this cell, and the cell ended with 0.0 μB. That state is kept at every temperature. Spin–orbit coupling is left out, though it's strong in the open f shell of Gd. So the moments are of spin alone, and wherever f states carry the current these values may be off by far more than their error bars. Any open shell's filling is the one in which the run settled, and wasn't compared with others. No power factor is given. Moments that heat has disordered would scatter the carriers and change their bands, which this calculation leaves out. The holes are so heavy that they may hop, and the Seebeck coefficient of a band then doesn't apply. The bands are taken as rigid, and as they are at 0 K. Whether the crystal can be doped so far, or survives these temperatures, isn't decided here.
